# Simulated properties of K2Tl2Ag2Sn9Au3Cl27, polymorph S6 (part 4 of 4)

The nominal charges in K2Tl2Ag2Sn9Au3Cl27 are K +1, Tl +1, Ag +1, Sn +2, Au +1 and Cl -1. A structure search gave the polymorphs and their orderings their names. “The learned potential” is the interatomic potential of that search. PET-MAD and PET-OMat are open learned potentials, and are named wherever they're used. These logs supplement a report on the compound, whose other calculations supply the inputs that aren't derived here.

S6, an ordered state, as relaxed in r²SCAN+rVV10 with no U, in fractional coordinates:
P1; a 10.208, b 10.571, c 12.808, α 106.2, β 91.7, γ 100.2
K 0.164 0.665 0.386
K 0.417 0.047 0.711
Tl 0.507 0.782 0.981
Tl 0.720 0.903 0.365
Ag 0.077 0.103 0.331
Ag 0.409 0.172 0.108
Sn 0.804 0.115 0.028
Sn 0.901 0.382 0.497
Sn 0.008 0.893 0.720
Sn 0.597 0.690 0.593
Sn 0.753 0.403 0.868
Sn 0.782 0.506 0.197
Sn 0.159 0.431 0.010
Sn 0.093 0.843 0.060
Sn 0.447 0.274 0.492
Au 0.902 0.372 0.031
Au 0.667 0.448 0.550
Au 0.838 0.668 0.667
Cl 0.565 0.082 0.938
Cl 0.810 0.882 0.922
Cl 0.708 0.042 0.179
Cl 0.590 0.364 0.243
Cl 0.964 0.347 0.310
Cl 0.951 0.166 0.506
Cl 0.113 0.525 0.572
Cl 0.142 0.921 0.571
Cl 0.197 0.911 0.850
Cl 0.477 0.663 0.421
Cl 0.679 0.926 0.618
Cl 0.422 0.728 0.710
Cl 0.300 0.272 0.631
Cl 0.688 0.241 0.690
Cl 0.574 0.514 0.841
Cl 0.658 0.663 0.147
Cl 0.925 0.550 0.802
Cl 0.839 0.644 0.389
Cl 0.987 0.122 0.788
Cl 0.319 0.282 0.968
Cl 0.289 0.588 0.169
Cl 0.241 0.559 0.889
Cl 0.331 0.946 0.144
Cl 0.027 0.846 0.258
Cl 0.066 0.088 0.108
Cl 0.449 0.036 0.438
Cl 0.292 0.278 0.345
K has 7 or 8 Cl at 3.06–3.49 Å; Tl has 8 Cl at 3.11–3.55 Å; Ag has 4 Cl at 2.55–2.81 Å; Sn has 3 or 4 Cl at 2.37–2.92 Å; Au has 1 to 9 Cl at 2.62–4.37 Å (uncounted ones from 3.47); Sn–Au contacts of 2.58–2.59 Å.
By those neighbours, the K polyhedra share corners with one another and form isolated groups; the Tl polyhedra share edges with one another and form isolated groups; no two Ag share an anion; the Sn polyhedra share corners with one another and form isolated groups; the Au polyhedra share corners with one another and form isolated groups. All the bonds between cations and anions together form a three-dimensional network.

A calculation below may use another cell or other axes, or relax the structure again.

## Dopants and hydrogen in polymorph S6 of K₂Tl₂Ag₂Sn₉Au₃Cl₂₇

### The set-up

A dopant is useful if it takes a site as an ion of another charge, and leaves its spare electron or hole in a band. For each of the crystal's ions, the ion of one charge more or less that is nearest to it in tabulated radius, from a list of common dopants, was tried where one was near enough. The table has no radius for Sn at +2, so an estimate stood in. Hydrogen, which gets into most crystals, was put between the sites.

The supercell of 90 atoms, the settings of VASP's r²SCAN+rVV10, the formation energy and the crystal's chemical potentials are those of the native point defects. There the perfect cell's energy was −1470.9665 eV, and HSE06's band edges gave E_v = 1.057 eV and a gap of 2.93 eV.

### The dopants' chemical potentials

Each dopant is as rich as it can be without forming its pure element, or one of a few of its binaries with the crystal's elements. Unlike the crystal's own competing phases, these keep their calculated energies. Its other compounds weren't calculated, and any that form first would raise its formation energy, so these values favour dissolving it. The transition levels don't depend on that. A substitute was tried ionised and neutral, and with one more carrier if the neutral one kept its first, since two carriers together can be cheaper than one.

VASP's last line for each pure dopant is this, with the cell that it's for.

```
Ba2     1 F= -.52396859E+02 E0= -.52392054E+02  d E =-.960953E-02
S32     1 F= -.25202777E+03 E0= -.25202777E+03  d E =-.457657E-12
Sr1     1 F= -.14836119E+02 E0= -.14831799E+02  d E =-.864043E-02
La2     1 F= -.59029349E+02 E0= -.59020514E+02  d E =-.176698E-01
H2      1 F= -.67942095E+01 E0= -.67942095E+01  d E =-.125739E-33
```

So for each atom they have −26.1960 eV for Ba, −7.8759 eV for S, −14.8318 eV for Sr, −29.5103 eV for La and −3.3971 eV for H.

For the binaries it printed these.

```
Ba1Cl2      1 F= -.46567462E+02 E0= -.46567462E+02  d E =-.522380E-30
K2S1        1 F= -.23009863E+02 E0= -.23009863E+02  d E =-.381749E-27
K6S6        1 F= -.94598692E+02 E0= -.94598692E+02  d E =-.288732E-15
K4S6        1 F= -.79604125E+02 E0= -.79604125E+02  d E =-.179093E-23
Tl2S1       1 F= -.11469175E+03 E0= -.11469113E+03  d E =-.124085E-02
Tl4S4       1 F= -.24528941E+03 E0= -.24528941E+03  d E =-.140996E-12
Ag8S4       1 F= -.20108431E+03 E0= -.20108431E+03  d E =-.111603E-21
Sn4S4       1 F= -.13285978E+03 E0= -.13285978E+03  d E =-.494650E-11
Sn1S2       1 F= -.41593465E+02 E0= -.41593465E+02  d E =-.174212E-18
S2Au4       1 F= -.21761738E+03 E0= -.21761738E+03  d E =-.119569E-26
Cl8Sr4      1 F= -.14022591E+03 E0= -.14022591E+03  d E =-.256451E-18
La2Cl6      1 F= -.11642226E+03 E0= -.11642226E+03  d E =-.772471E-22
K1H1        1 F= -.97151381E+01 E0= -.97151381E+01  d E =-.719768E-12
H2Cl2       1 F= -.20805412E+02 E0= -.20805412E+02  d E =-.170802E-24
```

A binary D_m X_n with a formation energy ΔH from the pure elements allows at most Δμ(D) = (ΔH − n Δμ(X))/m.

| Binary | ΔH (eV for its formula) | Most Δμ of the dopant, fixed by the rival phases (eV) |
|---|---|---|
| BaCl₂ | −8.47 | −6.63 |
| K₂S | −3.72 | 3.70 |
| KS | −2.18 | 1.53 |
| K₂S₃ | −4.76 | 0.89 |
| Tl₂S | −1.18 | 1.92 |
| TlS | −0.63 | 0.92 |
| Ag₂S | −0.31 | −0.19 |
| SnS | −1.00 | 0.12 |
| SnS₂ | −1.51 | −0.19 |
| Au₂S | −0.16 | −0.24 |
| SrCl₂ | −8.33 | −6.48 |
| LaCl₃ | −10.85 | −8.09 |
| KH | −0.61 | 3.10 |
| HCl | −1.06 | −0.13 |

The lowest limit counts, and the pure element's is 0.

| Dopant | Δμ, fixed by the rival phases (eV) |
|---|---|
| Ba | −6.63, by BaCl₂ |
| S | −0.24, by Au₂S |
| Sr | −6.48, by SrCl₂ |
| La | −8.09, by LaCl₃ |
| H | −0.13, by HCl |

### Choosing each dopant's site

Each was first relaxed on every distinct site, neutral, in the potential PET-MAD, which returned these energies in eV. A star marks a relaxation that hadn't ended. An element's distinct sites are numbered, and so are the voids between the atoms, the widest first.

| Dopant | Sites |
|---|---|
| Ba-on-Au substitute | Au1 −330.480*; Au2 −330.616*; Au3 −331.547* |
| Ba-on-K substitute | K1 −332.091; K2 −332.295 |
| S-on-Cl substitute | Cl1 −329.401; Cl2 −329.578; Cl3 −329.330*; Cl4 −329.652; Cl5 −329.677; Cl6 −329.635; Cl7 −329.476; Cl8 −329.395*; Cl9 −329.495; Cl10 −329.276; Cl11 −329.232; Cl12 −329.260; Cl13 −328.839; Cl14 −329.713; Cl15 −329.417; Cl16 −329.300; Cl17 −329.973; Cl18 −329.556; Cl19 −329.277; Cl20 −329.433; Cl21 −329.284; Cl22 −329.135; Cl23 −329.245; Cl24 −329.288; Cl25 −329.724; Cl26 −329.230; Cl27 −329.973 |
| Sr-on-Ag substitute | Ag1 −332.557; Ag2 −332.925 |
| La-on-Sn substitute | Sn1 −334.476; Sn2 −334.098; Sn3 −334.344; Sn4 −333.735*; Sn5 −334.049*; Sn6 −334.192; Sn7 −334.019*; Sn8 −335.064; Sn9 −333.692* |
| Ba-on-Tl substitute | Tl1 −333.080; Tl2 −332.840 |
| H interstitial | void 1 −329.236*; void 2 −331.538; void 3 −331.530; void 4 −331.171; void 5 −329.804; void 6 −330.896*; void 7 −330.789; void 8 −330.756* |

Together these 53 relaxations took 2 min of wall time on 60 CPU cores.

### The dopants, one by one

Each cell's orbitals, correction and error bar are found as for the native defects.

#### The Ba-on-Au substitute, on site Au3

##### Charge +1

VASP printed this energy after each step of the relaxation, in eV, and then these last iterations.

```
   1 F= -.14470423E+04 E0= -.14470423E+04  d E =-.243553E-17
   1 F= -.14502025E+04 E0= -.14502025E+04  d E =-.145020E+04
   2 F= -.14519150E+04 E0= -.14519150E+04  d E =-.145192E+04
   3 F= -.14527220E+04 E0= -.14527220E+04  d E =-.145272E+04
   4 F= -.14530938E+04 E0= -.14530938E+04  d E =-.145309E+04
   5 F= -.14532667E+04 E0= -.14532667E+04  d E =-.145327E+04
   6 F= -.14533819E+04 E0= -.14533819E+04  d E =-.145338E+04
   7 F= -.14534692E+04 E0= -.14534692E+04  d E =-.145347E+04
   8 F= -.14535529E+04 E0= -.14535529E+04  d E =-.145355E+04
   9 F= -.14536553E+04 E0= -.14536553E+04  d E =-.145366E+04
  10 F= -.14537451E+04 E0= -.14537451E+04  d E =-.145375E+04
  11 F= -.14538421E+04 E0= -.14538421E+04  d E =-.145384E+04
  12 F= -.14539351E+04 E0= -.14539351E+04  d E =-.145394E+04
  13 F= -.14540030E+04 E0= -.14540030E+04  d E =-.145400E+04
  14 F= -.14540035E+04 E0= -.14540035E+04  d E =-.145400E+04
  15 F= -.14539191E+04 E0= -.14539191E+04  d E =-.145392E+04
  16 F= -.14540732E+04 E0= -.14540732E+04  d E =-.145407E+04
  17 F= -.14541072E+04 E0= -.14541072E+04  d E =-.145411E+04
  18 F= -.14541313E+04 E0= -.14541313E+04  d E =-.145413E+04
  19 F= -.14541386E+04 E0= -.14541386E+04  d E =-.145414E+04
  20 F= -.14541514E+04 E0= -.14541514E+04  d E =-.145415E+04
  21 F= -.14541596E+04 E0= -.14541596E+04  d E =-.145416E+04
  22 F= -.14541656E+04 E0= -.14541656E+04  d E =-.145417E+04
  23 F= -.14541712E+04 E0= -.14541712E+04  d E =-.145417E+04
  24 F= -.14541739E+04 E0= -.14541739E+04  d E =-.145417E+04
  25 F= -.14541775E+04 E0= -.14541775E+04  d E =-.145418E+04
  26 F= -.14541817E+04 E0= -.14541817E+04  d E =-.145418E+04
  27 F= -.14541807E+04 E0= -.14541807E+04  d E =-.145418E+04
  28 F= -.14541877E+04 E0= -.14541877E+04  d E =-.145419E+04
  29 F= -.14541890E+04 E0= -.14541890E+04  d E =-.145419E+04
  30 F= -.14541924E+04 E0= -.14541924E+04  d E =-.145419E+04
  31 F= -.14541907E+04 E0= -.14541907E+04  d E =-.145419E+04
  32 F= -.14541959E+04 E0= -.14541959E+04  d E =-.145420E+04
  33 F= -.14541999E+04 E0= -.14541999E+04  d E =-.145420E+04
   1 F= -.14542027E+04 E0= -.14542027E+04  d E =-.621243E-28
   1 F= -.14541701E+04 E0= -.14541701E+04  d E =-.838112E-25
   1 F= -.14542133E+04 E0= -.14542133E+04  d E =-.137315E-28
   1 F= -.14542071E+04 E0= -.14542071E+04  d E =-.567109E-24
   1 F= -.14542265E+04 E0= -.14542265E+04  d E =-.376251E-24
   1 F= -.14542115E+04 E0= -.14542115E+04  d E =-.540686E-25
   1 F= -.14542410E+04 E0= -.14542410E+04  d E =-.190351E-24
   1 F= -.14542567E+04 E0= -.14542567E+04  d E =-.116511E-18
   1 F= -.14542630E+04 E0= -.14542630E+04  d E =-.601457E-22
   1 F= -.14542814E+04 E0= -.14542814E+04  d E =-.713034E-21
   1 F= -.14543285E+04 E0= -.14543285E+04  d E =-.187849E-13
   1 F= -.14543518E+04 E0= -.14543518E+04  d E =-.127334E-40
   1 F= -.14543679E+04 E0= -.14543679E+04  d E =-.671961E-12
   1 F= -.14543875E+04 E0= -.14543875E+04  d E =-.637406E-36
   1 F= -.14544023E+04 E0= -.14544023E+04  d E =-.990708E-33
   1 F= -.14543680E+04 E0= -.14543680E+04  d E =-.500020E-27
   1 F= -.14544148E+04 E0= -.14544148E+04  d E =-.561766E-34
   1 F= -.14544049E+04 E0= -.14544049E+04  d E =-.984973E-27
   1 F= -.14544246E+04 E0= -.14544246E+04  d E =-.131519E-29
   1 F= -.14544054E+04 E0= -.14544054E+04  d E =-.106057E-35
   1 F= -.14544316E+04 E0= -.14544316E+04  d E =-.600430E-34
   1 F= -.14544297E+04 E0= -.14544297E+04  d E =-.749954E-36

       N       E                     dE             d eps       ncg     rms          rms(c)
...
DAV:   3    -0.145436874511E+04    0.70378E+00   -0.33012E+00   920   0.245E+00    0.382E+00
DAV:   4    -0.145443359031E+04   -0.64845E-01   -0.81389E-01  1104   0.128E+00    0.275E+00
DAV:   5    -0.145444085602E+04   -0.72657E-02   -0.31005E-02  1080   0.297E-01    0.123E+00
DAV:   6    -0.145442917670E+04    0.11679E-01   -0.30947E-02   856   0.274E-01    0.633E-01
DAV:   7    -0.145442981191E+04   -0.63522E-03   -0.14970E-02   944   0.167E-01    0.240E-01
DAV:   8    -0.145442970070E+04    0.11122E-03   -0.55994E-04   608   0.436E-02
   1 F= -.14544297E+04 E0= -.14544297E+04  d E =-.749954E-36

  free  energy   TOTEN  =     -1454.42970070 eV
  energy  without entropy=    -1454.42970070  energy(sigma->0) =    -1454.42970070
```

At this charge every ion could keep its nominal one. It started from the perfect crystal's positions, slightly shaken. In 56 steps F fell by 7.39 eV, E0 ended at −1454.4297 eV, and the largest force ended at 0.026 eV/Å. Its electrons are even in number, and this run had no unpaired spins. The relaxation and the second sampling of k took 147 min of wall time on 16 CPU cores.

Its atoms are Cl 1 to 54, K 55 to 58, Ag 59 to 62, Sn 63 to 80, Ba 81, Au 82 to 86 and Tl 87 to 90. These are the relaxed atoms nearest to the defect, and any others that moved far.

| Atom | From the defect (Å) | Offset x, y, z (Å) | Moved (Å) |
|---|---|---|---|
| Ba81 (the defect's) | 0.00 | 0.00 0.00 0.00 | 1.18 |
| Cl44 | 3.12 | −0.26 −2.66 1.61 | 1.46 |
| Cl7 | 3.14 | 2.14 −1.23 −1.94 | 0.36 |
| Cl9 | 3.17 | 1.91 2.02 1.52 | 0.65 |
| Cl29 | 3.18 | −1.51 1.30 2.48 | 0.33 |
| Cl42 | 3.22 | −3.02 −1.01 0.41 | 1.44 |
| Cl38 | 3.29 | −2.16 2.07 −1.36 | 1.00 |
| Cl8 | 3.41 | 1.31 2.66 −1.68 | 0.87 |
| Sn65 | 3.89 | 0.35 3.86 0.38 | 1.88 |
| Cl22 | 3.96 | 3.12 −1.92 1.52 | 0.49 |
| Au86 | 4.08 | −1.99 −1.86 −3.04 | 0.60 |
| Sn73 | 4.15 | 0.51 −2.41 −3.34 | 0.29 |
| Sn75 | 4.21 | −3.35 0.28 −2.54 | 0.71 |
| Sn79 | 4.28 | 1.36 0.34 4.04 | 0.22 |
| Sn76 | 4.53 | −2.71 −3.37 1.35 | 1.59 |
| Cl41 | 4.87 | −2.13 −4.28 −0.90 | 0.81 |
| K55 | 5.17 | 2.82 1.29 −4.14 | 0.42 |
| Sn72 | 5.47 | −2.04 3.36 3.79 | 0.35 |
| Tl89 | 5.52 | −4.40 0.00 3.33 | 0.46 |
| Cl25 | 5.54 | 0.54 2.58 4.88 | 0.48 |
| K58 | 5.66 | 4.29 3.60 −0.79 | 0.45 |
| Cl39 | 5.67 | −5.44 0.71 −1.46 | 1.09 |
| Cl32 | 5.87 | 1.65 −1.76 −5.35 | 0.39 |
| Cl19 | 5.90 | 2.18 5.44 0.65 | 2.53 |

These pairs are much closer than any of their kind in the perfect crystal: K–K at 4.33 Å.

VASP's levels round the last filled one were these, in eV.

```
 k-point     1 :       0.2300    0.2700    0.2920
  band No.  band energies     occupation
    404       1.0900      2.00000
    405       1.1395      2.00000
    406       1.1866      2.00000
    407       1.2215      2.00000
    408       1.3026      2.00000
    409       1.3990      2.00000
    410       3.7382      0.00000
    411       3.7922      0.00000
    412       3.9421      0.00000
    413       4.0207      0.00000
    414       4.3119      0.00000
    415       4.3678      0.00000
```

The mean potential at the atoms differs from the perfect cell's so that −0.070 eV is added to each, and the perfect cell's highest filled level, 1.335 eV, is taken away. The shares are from VASP's projections on the atoms.

| Band | Level (eV) | Filling | Atoms spanned | Largest shares |
|---|---|---|---|---|
| 409 | −0.01 | 1.00 | 25.5 | Au82 10%, Sn63 9%, Sn68 5% |
| 410 | 2.33 | 0.00 | 20.8 | Au85 11%, Sn72 9%, Sn69 9% |

VASP's potentials at the atoms were these, in eV.

```
       1 -96.3028       2 -96.4578       3 -96.2917       4 -96.5592       5 -96.7098
       6 -96.6325       7 -96.8467       8 -96.3864       9 -96.3329      10 -96.5485
      11 -96.5491      12 -96.6462      13 -96.2134      14 -96.3878      15 -96.4268
      16 -96.5484      17 -96.5739      18 -96.7055      19 -96.4059      20 -96.6473
      21 -96.2721      22 -96.3762      23 -96.2351      24 -96.3171      25 -96.3485
      26 -96.4498      27 -96.7561      28 -96.2147      29 -96.7577      30 -96.6024
      31 -96.3538      32 -96.7645      33 -96.9230      34 -96.3247      35 -96.4096
      36 -96.3958      37 -96.4460      38 -96.7145      39 -96.4781      40 -96.3458
      41 -96.1835      42 -96.3701      43 -96.3646      44 -96.4251      45 -96.5397
      46 -96.2821      47 -96.3884      48 -96.3270      49 -96.3503      50 -96.4357
      51 -96.4406      52 -96.1756      53 -96.4176      54 -96.6150      55 -14.3929
      56 -14.0278      57 -14.2772      58 -14.0965      59 -80.0543      60 -79.9046
      61 -79.8745      62 -79.8349      63-110.3516      64-110.5632      65-110.4054
      66-110.7742      67-110.4329      68-110.5989      69-110.4942      70-110.0327
      71-110.4429      72-110.6567      73-110.7827      74-110.4169      75-110.6065
      76-110.1618      77-110.3774      78-110.4676      79-110.1254      80-110.4156
      81 -42.8809      82 -76.1909      83 -76.6226      84 -76.0996      85 -76.6705
      86 -76.3977      87 -92.2547      88 -92.4736      89 -92.3113      90 -92.4269
```

The point-charge model gives +0.144 eV for the images. Beyond 6.66 Å the 49 far atoms' potentials differ from the model's by −0.034 V, with a scatter of 0.099 V. So E_corr = 0.144 − (+1)(−0.034) = +0.178 eV.

E_defect − E_perfect = −1454.4297 − (−1470.9665) = 16.537 eV.

With the second sampling of k the same atoms gave this.

```
   1 F= -.14544435E+04 E0= -.14544435E+04  d E =-.476511E-12
```

There the difference is −1454.4435 − (−1470.9708) = 16.527 eV. The error bar is √(0.009² + 0.099² + 0.004²), which is rounded to 0.10 eV.

Against the pure elements, with E_F = 0, E_f = 16.537 + (0.178) + (−50.386) − (−26.196) + (+1)(1.057) = −6.42 ± 0.10 eV. It becomes −6.42 + (0.04) − (−6.63) = 0.25 eV when fixed by the rival phases.

##### Charge 0

VASP printed this energy after each step of the relaxation, in eV, and then these last iterations.

```
   1 F= -.14495672E+04 E0= -.14495672E+04  d E =-.145015E-03  mag=     1.0001
   1 F= -.14501843E+04 E0= -.14501843E+04  d E =-.145018E+04  mag=     1.0001
   2 F= -.14504404E+04 E0= -.14504404E+04  d E =-.145044E+04  mag=     0.9999
   3 F= -.14506006E+04 E0= -.14506006E+04  d E =-.145060E+04  mag=     1.0001
   4 F= -.14506868E+04 E0= -.14506868E+04  d E =-.145069E+04  mag=     1.0000
   5 F= -.14507507E+04 E0= -.14507507E+04  d E =-.145075E+04  mag=     0.9999
   6 F= -.14508063E+04 E0= -.14508063E+04  d E =-.145081E+04  mag=     1.0000
   7 F= -.14508442E+04 E0= -.14508442E+04  d E =-.145084E+04  mag=     1.0000
   8 F= -.14508805E+04 E0= -.14508805E+04  d E =-.145088E+04  mag=     0.9999
   9 F= -.14509090E+04 E0= -.14509090E+04  d E =-.145091E+04  mag=     1.0000
  10 F= -.14509308E+04 E0= -.14509308E+04  d E =-.145093E+04  mag=     1.0001
  11 F= -.14509657E+04 E0= -.14509657E+04  d E =-.145097E+04  mag=     1.0000
  12 F= -.14509924E+04 E0= -.14509924E+04  d E =-.145099E+04  mag=     1.0000
  13 F= -.14510216E+04 E0= -.14510216E+04  d E =-.145102E+04  mag=     1.0000
  14 F= -.14510528E+04 E0= -.14510528E+04  d E =-.145105E+04  mag=     1.0000
  15 F= -.14510787E+04 E0= -.14510787E+04  d E =-.145108E+04  mag=     1.0000
  16 F= -.14511026E+04 E0= -.14511026E+04  d E =-.145110E+04  mag=     1.0000
  17 F= -.14511267E+04 E0= -.14511267E+04  d E =-.145113E+04  mag=     1.0000
  18 F= -.14511477E+04 E0= -.14511477E+04  d E =-.145115E+04  mag=     1.0000
  19 F= -.14511629E+04 E0= -.14511629E+04  d E =-.145116E+04  mag=     1.0000
  20 F= -.14511735E+04 E0= -.14511735E+04  d E =-.145117E+04  mag=     1.0000
  21 F= -.14511838E+04 E0= -.14511838E+04  d E =-.145118E+04  mag=     1.0000
  22 F= -.14511911E+04 E0= -.14511911E+04  d E =-.145119E+04  mag=     1.0000
  23 F= -.14511957E+04 E0= -.14511957E+04  d E =-.145120E+04  mag=     1.0000
  24 F= -.14511984E+04 E0= -.14511984E+04  d E =-.145120E+04  mag=     1.0000
  25 F= -.14512011E+04 E0= -.14512011E+04  d E =-.145120E+04  mag=     1.0000
   1 F= -.14512027E+04 E0= -.14512027E+04  d E =-.987371E-19  mag=     1.0000

       N       E                     dE             d eps       ncg     rms          rms(c)
...
DAV:   3    -0.145119803956E+04    0.85258E-01   -0.38638E-01  1952   0.904E-01    0.924E-01
DAV:   4    -0.145120359336E+04   -0.55538E-02   -0.11564E-01  2184   0.513E-01    0.829E-01
DAV:   5    -0.145120397293E+04   -0.37958E-03   -0.76063E-03  1832   0.144E-01    0.413E-01
DAV:   6    -0.145120294081E+04    0.10321E-02   -0.25330E-03  1592   0.930E-02    0.200E-01
DAV:   7    -0.145120278460E+04    0.15621E-03   -0.18882E-03  1568   0.724E-02    0.125E-01
DAV:   8    -0.145120272055E+04    0.64055E-04   -0.38917E-04   936   0.421E-02
   1 F= -.14512027E+04 E0= -.14512027E+04  d E =-.987371E-19  mag=     1.0000

  free  energy   TOTEN  =     -1451.20272055 eV
  energy  without entropy=    -1451.20272055  energy(sigma->0) =    -1451.20272055
```

It has 1 electron more than the nominal charges would give. It started from PET-MAD's structure, with the bonds round one or two ions bent to hold the extra charge, slightly shaken. In 27 steps F fell by 1.64 eV, E0 ended at −1451.2027 eV, and the largest force ended at 0.028 eV/Å. The cell's moment is 1.00 μB. The relaxation and the second sampling of k took 51 min of wall time on 16 CPU cores.

Its atoms are Cl 1 to 54, K 55 to 58, Ag 59 to 62, Sn 63 to 80, Ba 81, Au 82 to 86 and Tl 87 to 90. These are the relaxed atoms nearest to the defect, and any others that moved far or hold much spin, with the moments that VASP found in their spheres.

| Atom | From the defect (Å) | Offset x, y, z (Å) | Moved (Å) | Moment (μB) |
|---|---|---|---|---|
| Ba81 (the defect's) | 0.00 | 0.00 0.00 0.00 | 1.63 | 0.00 |
| Cl7 | 3.12 | 1.76 −1.03 −2.36 | 0.28 | 0.00 |
| Cl44 | 3.13 | −0.07 −3.12 −0.20 | 1.55 | 0.00 |
| Cl9 | 3.14 | 1.49 2.36 1.44 | 0.85 | 0.00 |
| Cl42 | 3.19 | −2.80 −1.32 0.77 | 1.19 | 0.01 |
| Cl22 | 3.25 | 2.54 −1.50 1.35 | 0.77 | 0.02 |
| Cl29 | 3.26 | −1.91 1.51 2.17 | 0.33 | 0.00 |
| Cl8 | 3.32 | 0.84 2.64 −1.82 | 0.97 | 0.00 |
| Cl38 | 3.35 | −2.42 1.81 −1.45 | 1.36 | 0.00 |
| Sn65 | 3.95 | −0.21 3.94 0.16 | 1.96 | 0.00 |
| Sn79 | 4.07 | 0.93 0.40 3.94 | 0.35 | 0.00 |
| Sn73 | 4.16 | −0.02 −2.36 −3.43 | 0.22 | 0.00 |
| Sn76 | 4.47 | −2.16 −3.75 1.11 | 0.68 | 0.07 |
| Sn75 | 4.48 | −3.86 0.02 −2.27 | 0.60 | 0.00 |
| Au86 | 4.52 | −2.58 −2.07 −3.08 | 0.52 | 0.00 |
| Sn78 | 4.99 | 2.15 −3.70 2.56 | 0.53 | 0.08 |
| K58 | 5.09 | 3.68 3.46 −0.64 | 0.53 | 0.00 |
| K55 | 5.21 | 2.36 1.56 −4.37 | 0.62 | 0.00 |
| Cl25 | 5.36 | 0.17 2.71 4.62 | 0.43 | 0.00 |
| Cl41 | 5.49 | −3.14 −4.36 −1.12 | 1.35 | 0.04 |
| Au82 | 5.53 | −0.40 −4.54 3.14 | 0.41 | 0.12 |
| Sn72 | 5.59 | −2.53 3.45 3.61 | 0.42 | 0.00 |
| Cl19 | 5.88 | 1.46 5.69 0.14 | 2.39 | 0.00 |
| Tl87 | 5.91 | 5.23 −0.24 2.75 | 0.34 | 0.00 |
| Sn68 | 6.69 | −1.47 −3.61 5.44 | 0.20 | 0.10 |

VASP's levels round the last filled one were these, in eV.

```
 spin component 1
 k-point     1 :       0.2300    0.2700    0.2920
  band No.  band energies     occupation
    405       1.1249      1.00000
    406       1.1554      1.00000
    407       1.1925      1.00000
    408       1.2643      1.00000
    409       1.2992      1.00000
    410       2.9856      1.00000
    411       3.7377      0.00000
    412       3.8367      0.00000
    413       4.0078      0.00000
    414       4.2245      0.00000
    415       4.3250      0.00000
    416       4.4644      0.00000
 spin component 2
 k-point     1 :       0.2300    0.2700    0.2920
  band No.  band energies     occupation
    404       1.0851      1.00000
    405       1.1308      1.00000
    406       1.2011      1.00000
    407       1.2267      1.00000
    408       1.2826      1.00000
    409       1.3167      1.00000
    410       3.2953      0.00000
    411       3.7419      0.00000
    412       3.8491      0.00000
    413       4.0116      0.00000
    414       4.2397      0.00000
    415       4.3311      0.00000
```

The mean potential at the atoms differs from the perfect cell's so that −0.088 eV is added to each, and the perfect cell's highest filled level, 1.335 eV, is taken away. The shares are from VASP's projections on the atoms.

| Spin | Band | Level (eV) | Filling | Atoms spanned | Largest shares |
|---|---|---|---|---|---|
| up | 410 | 1.56 | 1.00 | 11.2 | Au82 18%, Sn68 14%, Sn78 10% |
| up | 411 | 2.32 | 0.00 | 17.5 | Au85 12%, Sn69 11%, Sn67 10% |
| down | 409 | −0.11 | 1.00 | 28 | Ag62 11%, Sn77 6%, Au82 5% |
| down | 410 | 1.87 | 0.00 | 11.4 | Au82 18%, Sn68 13%, Sn78 11% |

E_defect − E_perfect = −1451.2027 − (−1470.9665) = 19.764 eV.

With the second sampling of k the same atoms gave this.

```
   1 F= -.14511986E+04 E0= -.14511986E+04  d E =-.264210E-12  mag=     1.0000
```

There the difference is −1451.1986 − (−1470.9708) = 19.772 eV. The error bar is √(0.008² + 0.002²), which is rounded to 0.01 eV.

Against the pure elements, with E_F = 0, E_f = 19.764 + (−50.386) − (−26.196) = −4.43 ± 0.01 eV. It becomes −4.43 + (0.04) − (−6.63) = 2.24 eV when fixed by the rival phases.

##### Charge −1

VASP printed this energy after each step of the relaxation, in eV, and then these last iterations.

```
   1 F= -.14478121E+04 E0= -.14478121E+04  d E =-.376579E-10
   1 F= -.14481285E+04 E0= -.14481285E+04  d E =-.144813E+04
   2 F= -.14481781E+04 E0= -.14481781E+04  d E =-.144818E+04
   3 F= -.14482051E+04 E0= -.14482051E+04  d E =-.144821E+04
   4 F= -.14482202E+04 E0= -.14482202E+04  d E =-.144822E+04
   5 F= -.14482305E+04 E0= -.14482305E+04  d E =-.144823E+04
   6 F= -.14482422E+04 E0= -.14482422E+04  d E =-.144824E+04
   7 F= -.14482340E+04 E0= -.14482340E+04  d E =-.144823E+04
   8 F= -.14482538E+04 E0= -.14482538E+04  d E =-.144825E+04
   9 F= -.14482489E+04 E0= -.14482489E+04  d E =-.144825E+04
  10 F= -.14482547E+04 E0= -.14482547E+04  d E =-.144825E+04
  11 F= -.14482110E+04 E0= -.14482110E+04  d E =-.144821E+04
  12 F= -.14482647E+04 E0= -.14482647E+04  d E =-.144826E+04
  13 F= -.14482587E+04 E0= -.14482587E+04  d E =-.144826E+04
  14 F= -.14482718E+04 E0= -.14482718E+04  d E =-.144827E+04
  15 F= -.14482747E+04 E0= -.14482747E+04  d E =-.144827E+04
  16 F= -.14482736E+04 E0= -.14482736E+04  d E =-.144827E+04
  17 F= -.14482780E+04 E0= -.14482780E+04  d E =-.144828E+04
  18 F= -.14482790E+04 E0= -.14482790E+04  d E =-.144828E+04
   1 F= -.14482801E+04 E0= -.14482801E+04  d E =-.482112E-17

       N       E                     dE             d eps       ncg     rms          rms(c)
...
DAV:   3    -0.144827187049E+04    0.11856E+00   -0.52753E-01   976   0.107E+00    0.122E+00
DAV:   4    -0.144828123922E+04   -0.93687E-02   -0.18845E-01  1072   0.641E-01    0.980E-01
DAV:   5    -0.144828165967E+04   -0.42045E-03   -0.12172E-02   920   0.180E-01    0.506E-01
DAV:   6    -0.144828029026E+04    0.13694E-02   -0.43442E-03   808   0.113E-01    0.243E-01
DAV:   7    -0.144828020226E+04    0.88002E-04   -0.25259E-03   800   0.762E-02    0.143E-01
DAV:   8    -0.144828009488E+04    0.10738E-03   -0.39761E-04   464   0.443E-02
   1 F= -.14482801E+04 E0= -.14482801E+04  d E =-.482112E-17

  free  energy   TOTEN  =     -1448.28009488 eV
  energy  without entropy=    -1448.28009488  energy(sigma->0) =    -1448.28009488
```

It has 2 electrons more than the nominal charges would give. It started from the neutral state's atoms. In 20 steps F fell by 0.47 eV, E0 ended at −1448.2801 eV, and the largest force ended at 0.027 eV/Å. Its electrons are even in number, and this run had no unpaired spins. The relaxation and the second sampling of k took 37 min of wall time on 16 CPU cores.

Its atoms are Cl 1 to 54, K 55 to 58, Ag 59 to 62, Sn 63 to 80, Ba 81, Au 82 to 86 and Tl 87 to 90. These are the relaxed atoms nearest to the defect, and any others that moved far.

| Atom | From the defect (Å) | Offset x, y, z (Å) | Moved (Å) |
|---|---|---|---|
| Ba81 (the defect's) | 0.00 | 0.00 0.00 0.00 | 1.50 |
| Cl44 | 3.11 | −0.08 −3.11 −0.09 | 1.44 |
| Cl7 | 3.14 | 1.86 −1.10 −2.27 | 0.32 |
| Cl22 | 3.14 | 2.50 −1.24 1.44 | 1.13 |
| Cl9 | 3.14 | 1.51 2.31 1.50 | 0.95 |
| Cl42 | 3.17 | −2.86 −1.25 0.55 | 1.29 |
| Cl29 | 3.20 | −1.83 1.42 2.20 | 0.32 |
| Cl8 | 3.29 | 0.95 2.59 −1.79 | 0.94 |
| Cl38 | 3.37 | −2.37 1.87 −1.51 | 1.16 |
| Sn65 | 3.92 | −0.10 3.91 0.21 | 2.02 |
| Sn73 | 4.12 | 0.07 −2.41 −3.34 | 0.24 |
| Sn79 | 4.22 | 0.97 0.18 4.10 | 0.47 |
| Sn75 | 4.44 | −3.79 0.06 −2.31 | 0.56 |
| Au86 | 4.46 | −2.49 −2.04 −3.08 | 0.55 |
| Sn76 | 4.53 | −2.30 −3.73 1.14 | 0.90 |
| Sn78 | 4.91 | 2.21 −3.72 2.33 | 0.82 |
| K58 | 5.09 | 3.80 3.32 −0.60 | 0.55 |
| K55 | 5.19 | 2.49 1.48 −4.31 | 0.64 |
| Cl25 | 5.36 | 0.21 2.57 4.69 | 0.46 |
| Au82 | 5.50 | −0.38 −4.59 3.01 | 0.58 |
| Sn72 | 5.52 | −2.40 3.34 3.69 | 0.43 |
| Cl41 | 5.57 | −2.90 −4.60 −1.19 | 1.25 |
| Cl39 | 5.70 | −5.60 0.63 −0.88 | 0.43 |
| Cl19 | 5.84 | 1.66 5.60 0.26 | 2.46 |

These pairs are much closer than any of their kind in the perfect crystal: K–K at 4.35 Å.

VASP's levels round the last filled one were these, in eV.

```
 k-point     1 :       0.2300    0.2700    0.2920
  band No.  band energies     occupation
    405       1.1299      2.00000
    406       1.2000      2.00000
    407       1.2270      2.00000
    408       1.2940      2.00000
    409       1.3652      2.00000
    410       2.6114      2.00000
    411       3.6563      0.00000
    412       3.8499      0.00000
    413       3.9425      0.00000
    414       4.1627      0.00000
    415       4.2709      0.00000
    416       4.4413      0.00000
```

The mean potential at the atoms differs from the perfect cell's so that −0.111 eV is added to each, and the perfect cell's highest filled level, 1.335 eV, is taken away. The shares are from VASP's projections on the atoms.

| Band | Level (eV) | Filling | Atoms spanned | Largest shares |
|---|---|---|---|---|
| 410 | 1.17 | 1.00 | 11 | Au82 19%, Sn68 13%, Sn63 11% |
| 411 | 2.21 | 0.00 | 13.9 | Au85 14%, Sn69 12%, Sn72 11% |

VASP's potentials at the atoms were these, in eV.

```
       1 -96.2965       2 -96.1627       3 -96.0807       4 -96.0432       5 -96.8026
       6 -96.5880       7 -96.8317       8 -96.4547       9 -96.3425      10 -96.5255
      11 -96.5333      12 -96.5646      13 -96.4373      14 -96.4820      15 -96.4886
      16 -96.0905      17 -96.7907      18 -95.7386      19 -96.3762      20 -95.9704
      21 -96.2731      22 -96.1694      23 -96.3065      24 -96.3809      25 -96.3705
      26 -96.5821      27 -96.9586      28 -96.0918      29 -96.6850      30 -96.5975
      31 -96.2493      32 -96.7137      33 -96.9232      34 -96.4067      35 -96.4853
      36 -96.5760      37 -96.5177      38 -96.6765      39 -96.5035      40 -96.3494
      41 -96.0597      42 -96.4008      43 -96.3523      44 -96.2979      45 -96.6016
      46 -96.4054      47 -96.4573      48 -96.0358      49 -96.3838      50 -96.4031
      51 -96.5041      52 -96.3719      53 -96.4061      54 -96.5376      55 -14.5123
      56 -14.1764      57 -14.2144      58 -14.1190      59 -80.0891      60 -79.8589
      61 -79.8518      62 -79.7740      63-110.0136      64-110.6206      65-110.4201
      66-110.7499      67-110.5513      68-109.7912      69-110.5848      70-110.1888
      71-110.6541      72-110.6559      73-110.7800      74-110.4988      75-110.6417
      76-110.1705      77-110.4108      78-109.9929      79-110.2053      80-110.4473
      81 -42.6157      82 -75.8146      83 -76.6095      84 -76.1551      85 -76.7157
      86 -76.3514      87 -92.2424      88 -92.2776      89 -92.2177      90 -92.4218
```

The point-charge model gives +0.144 eV for the images. Beyond 6.66 Å the 46 far atoms' potentials differ from the model's by −0.166 V, with a scatter of 0.220 V. So E_corr = 0.144 − (−1)(−0.166) = −0.022 eV.

E_defect − E_perfect = −1448.2801 − (−1470.9665) = 22.686 eV.

With the second sampling of k the same atoms gave this.

```
   1 F= -.14482710E+04 E0= -.14482710E+04  d E =-.866753E-15
```

There the difference is −1448.2710 − (−1470.9708) = 22.700 eV. The error bar is √(0.013² + 0.220² + 0.004²), which is rounded to 0.22 eV.

Against the pure elements, with E_F = 0, E_f = 22.686 + (−0.022) + (−50.386) − (−26.196) + (−1)(1.057) = −2.58 ± 0.22 eV. It becomes −2.58 + (0.04) − (−6.63) = 4.09 eV when fixed by the rival phases.

##### Charge −1, another start, with two parallel spins

VASP printed this energy after each step of the relaxation, in eV, and then these last iterations.

```
   1 F= -.14474198E+04 E0= -.14474197E+04  d E =-.184796E-03  mag=     2.0000
   1 F= -.14476274E+04 E0= -.14476274E+04  d E =-.144763E+04  mag=     2.0000
   2 F= -.14477414E+04 E0= -.14477414E+04  d E =-.144774E+04  mag=     2.0000
   3 F= -.14477649E+04 E0= -.14477649E+04  d E =-.144776E+04  mag=     2.0000
   4 F= -.14478680E+04 E0= -.14478680E+04  d E =-.144787E+04  mag=     2.0000
   5 F= -.14479228E+04 E0= -.14479228E+04  d E =-.144792E+04  mag=     2.0000
   6 F= -.14479864E+04 E0= -.14479864E+04  d E =-.144799E+04  mag=     2.0000
   7 F= -.14480152E+04 E0= -.14480152E+04  d E =-.144802E+04  mag=     2.0000
   8 F= -.14480380E+04 E0= -.14480380E+04  d E =-.144804E+04  mag=     2.0000
   9 F= -.14480486E+04 E0= -.14480486E+04  d E =-.144805E+04  mag=     2.0000
  10 F= -.14480531E+04 E0= -.14480531E+04  d E =-.144805E+04  mag=     2.0000
  11 F= -.14480584E+04 E0= -.14480584E+04  d E =-.144806E+04  mag=     2.0000
  12 F= -.14480636E+04 E0= -.14480636E+04  d E =-.144806E+04  mag=     2.0000
  13 F= -.14480660E+04 E0= -.14480660E+04  d E =-.144807E+04  mag=     2.0000
  14 F= -.14480700E+04 E0= -.14480700E+04  d E =-.144807E+04  mag=     2.0000
  15 F= -.14480725E+04 E0= -.14480725E+04  d E =-.144807E+04  mag=     2.0000
  16 F= -.14480747E+04 E0= -.14480747E+04  d E =-.144807E+04  mag=     2.0000
  17 F= -.14480776E+04 E0= -.14480776E+04  d E =-.144808E+04  mag=     2.0000
  18 F= -.14480798E+04 E0= -.14480798E+04  d E =-.144808E+04  mag=     2.0000
   1 F= -.14480805E+04 E0= -.14480805E+04  d E =-.146037E-32  mag=     2.0000
   1 F= -.14480485E+04 E0= -.14480485E+04  d E =-.284104E-27  mag=     2.0000
   1 F= -.14480816E+04 E0= -.14480816E+04  d E =-.308616E-31  mag=     2.0000

       N       E                     dE             d eps       ncg     rms          rms(c)
...
DAV:   9    -0.144808436129E+04    0.64995E-02   -0.29349E-02  1888   0.266E-01    0.637E-01
DAV:  10    -0.144808250176E+04    0.18595E-02   -0.15340E-02  2072   0.260E-01    0.225E-01
DAV:  11    -0.144808243147E+04    0.70287E-04   -0.10155E-02  1912   0.176E-01    0.255E-01
DAV:  12    -0.144808204113E+04    0.39035E-03   -0.26326E-03  1728   0.944E-02    0.184E-01
DAV:  13    -0.144808176054E+04    0.28059E-03   -0.14528E-03  1608   0.661E-02    0.756E-02
DAV:  14    -0.144808163191E+04    0.12863E-03   -0.46109E-04  1064   0.688E-02
   1 F= -.14480816E+04 E0= -.14480816E+04  d E =-.308616E-31  mag=     2.0000

  free  energy   TOTEN  =     -1448.08163191 eV
  energy  without entropy=    -1448.08163191  energy(sigma->0) =    -1448.08163191
```

It has 2 electrons more than the nominal charges would give. It started from the neutral state's atoms. In 22 steps F fell by 0.66 eV, E0 ended at −1448.0816 eV, and the largest force ended at 0.058 eV/Å. The cell's moment was held at 2.00 μB. The relaxation and the second sampling of k took 38 min of wall time on 16 CPU cores.

Its atoms are Cl 1 to 54, K 55 to 58, Ag 59 to 62, Sn 63 to 80, Ba 81, Au 82 to 86 and Tl 87 to 90. These are the relaxed atoms nearest to the defect, and any others that moved far or hold much spin, with the moments that VASP found in their spheres.

| Atom | From the defect (Å) | Offset x, y, z (Å) | Moved (Å) | Moment (μB) |
|---|---|---|---|---|
| Ba81 (the defect's) | 0.00 | 0.00 0.00 0.00 | 1.66 | 0.00 |
| Cl8 | 3.10 | 0.91 2.38 −1.76 | 0.96 | 0.03 |
| Cl44 | 3.17 | −0.02 −3.16 −0.25 | 1.47 | 0.00 |
| Cl9 | 3.19 | 1.31 2.39 1.66 | 1.16 | 0.00 |
| Cl7 | 3.21 | 1.81 −1.20 −2.37 | 0.21 | 0.00 |
| Cl29 | 3.24 | −2.01 1.34 2.16 | 0.32 | 0.00 |
| Cl42 | 3.25 | −2.84 −1.47 0.60 | 1.25 | 0.02 |
| Cl22 | 3.26 | 2.50 −1.54 1.41 | 0.84 | 0.02 |
| Cl38 | 3.41 | −2.48 1.75 −1.57 | 1.23 | 0.00 |
| Sn65 | 3.98 | −0.47 3.93 0.41 | 2.24 | 0.09 |
| Sn79 | 4.05 | 0.78 0.19 3.97 | 0.40 | 0.00 |
| Sn73 | 4.31 | 0.06 −2.43 −3.55 | 0.28 | 0.00 |
| Sn76 | 4.50 | −2.09 −3.86 1.03 | 0.58 | 0.07 |
| Sn75 | 4.54 | −3.82 −0.07 −2.44 | 0.57 | 0.00 |
| Au86 | 4.60 | −2.49 −2.15 −3.21 | 0.58 | 0.00 |
| K58 | 4.96 | 3.57 3.39 −0.60 | 0.53 | 0.00 |
| Sn78 | 5.04 | 2.12 −3.82 2.50 | 0.58 | 0.09 |
| K55 | 5.12 | 2.33 1.37 −4.34 | 0.62 | 0.00 |
| Cl25 | 5.42 | −0.16 2.29 4.91 | 0.84 | 0.01 |
| Cl41 | 5.62 | −3.01 −4.59 −1.21 | 1.19 | 0.04 |
| Au82 | 5.64 | −0.41 −4.68 3.12 | 0.38 | 0.12 |
| Sn72 | 5.66 | −2.78 3.23 3.73 | 0.59 | 0.10 |
| Cl19 | 5.74 | 1.35 5.58 0.15 | 2.38 | 0.00 |
| Cl39 | 5.78 | −5.68 0.39 −1.01 | 0.37 | 0.00 |
| Au85 | 6.15 | −1.42 5.35 2.70 | 0.91 | 0.11 |

VASP's levels round the last filled one were these, in eV.

```
 spin component 1
 k-point     1 :       0.2300    0.2700    0.2920
  band No.  band energies     occupation
    406       1.1156      1.00000
    407       1.1589      1.00000
    408       1.2253      1.00000
    409       1.2952      1.00000
    410       2.7446      1.00000
    411       2.9151      1.00000
    412       3.7932      0.00000
    413       3.8814      0.00000
    414       4.0995      0.00000
    415       4.1787      0.00000
    416       4.4090      0.00000
    417       4.4886      0.00000
 spin component 2
 k-point     1 :       0.2300    0.2700    0.2920
  band No.  band energies     occupation
    404       1.0897      1.00000
    405       1.1320      1.00000
    406       1.1545      1.00000
    407       1.2204      1.00000
    408       1.2830      1.00000
    409       1.3217      1.00000
    410       3.0965      0.00000
    411       3.2368      0.00000
    412       3.8146      0.00000
    413       3.8969      0.00000
    414       4.1840      0.00000
    415       4.2320      0.00000
```

The mean potential at the atoms differs from the perfect cell's so that −0.113 eV is added to each, and the perfect cell's highest filled level, 1.335 eV, is taken away. The shares are from VASP's projections on the atoms.

| Spin | Band | Level (eV) | Filling | Atoms spanned | Largest shares |
|---|---|---|---|---|---|
| up | 410 | 1.30 | 1.00 | 10.4 | Au85 17%, Sn72 14%, Sn69 13% |
| up | 411 | 1.47 | 1.00 | 11.3 | Au82 18%, Sn68 13%, Sn78 12% |
| up | 412 | 2.34 | 0.00 | 11.3 | Sn66 17%, Au84 14%, Sn64 12% |
| down | 409 | −0.13 | 1.00 | 11.4 | Ag62 26%, Cl23 6%, Cl1 5% |
| down | 410 | 1.65 | 0.00 | 10.7 | Au85 17%, Sn72 14%, Sn69 14% |
| down | 411 | 1.79 | 0.00 | 11.3 | Au82 18%, Sn68 13%, Sn78 11% |

VASP's potentials at the atoms were these, in eV.

```
       1 -96.3625       2 -96.4072       3 -96.2294       4 -96.2949       5 -96.9003
       6 -96.5801       7 -96.7819       8 -95.5981       9 -96.2989      10 -96.5040
      11 -96.5309      12 -96.5572      13 -96.3915      14 -96.2440      15 -96.0746
      16 -96.3276      17 -96.4741      18 -96.2568      19 -96.2781      20 -96.3754
      21 -96.1018      22 -96.4122      23 -96.2764      24 -96.3965      25 -96.3523
      26 -96.5981      27 -96.8753      28 -96.2162      29 -96.3463      30 -96.3245
      31 -96.2801      32 -96.7224      33 -96.8727      34 -96.4284      35 -96.5616
      36 -96.5939      37 -96.5649      38 -96.6727      39 -96.5379      40 -96.3626
      41 -96.2427      42 -96.5161      43 -96.1855      44 -96.3795      45 -96.3407
      46 -96.3923      47 -96.4767      48 -96.1729      49 -96.2137      50 -96.4619
      51 -96.5255      52 -96.4049      53 -96.4110      54 -96.6048      55 -14.2315
      56 -14.1707      57 -14.3763      58 -14.0147      59 -80.1233      60 -79.9542
      61 -79.9197      62 -79.8619      63-110.3064      64-110.6704      65-110.1918
      66-110.7754      67-110.1234      68-110.2311      69-110.3262      70-110.1898
      71-110.6294      72-110.3188      73-110.7600      74-110.5427      75-110.6559
      76-110.3342      77-110.2043      78-110.3199      79-110.2232      80-110.4880
      81 -42.6699      82 -76.2320      83 -76.6360      84 -76.1512      85 -76.3087
      86 -76.3704      87 -92.2278      88 -92.3660      89 -92.2160      90 -92.4253
```

The point-charge model gives +0.144 eV for the images. Beyond 6.66 Å the 47 far atoms' potentials differ from the model's by −0.157 V, with a scatter of 0.142 V. So E_corr = 0.144 − (−1)(−0.157) = −0.013 eV.

E_defect − E_perfect = −1448.0816 − (−1470.9665) = 22.885 eV.

With the second sampling of k the same atoms gave this.

```
   1 F= -.14480863E+04 E0= -.14480863E+04  d E =-.268653E-11  mag=     2.0000
```

There the difference is −1448.0863 − (−1470.9708) = 22.884 eV. The error bar is √(0.000² + 0.142² + 0.002²), which is rounded to 0.14 eV.

Against the pure elements, with E_F = 0, E_f = 22.885 + (−0.013) + (−50.386) − (−26.196) + (−1)(1.057) = −2.38 ± 0.14 eV. It becomes −2.38 + (0.04) − (−6.63) = 4.29 eV when fixed by the rival phases. The first start shown for this charge has a formation energy lower by 0.207 eV, and that one counts.

##### Its transition levels

Its lowest states cross where E_F = (−2.58 − (−6.42))/2 = 1.92 eV, from +1 to −1.

#### The Ba-on-K substitute, on site K2

##### Charge +1

VASP printed this energy after each step of the relaxation, in eV, and then these last iterations.

```
   1 F= -.14962706E+04 E0= -.14962706E+04  d E =-.217578E-21
   1 F= -.14963952E+04 E0= -.14963952E+04  d E =-.149640E+04
   2 F= -.14964766E+04 E0= -.14964766E+04  d E =-.149648E+04
   3 F= -.14964861E+04 E0= -.14964861E+04  d E =-.149649E+04
   4 F= -.14964906E+04 E0= -.14964906E+04  d E =-.149649E+04
   5 F= -.14964939E+04 E0= -.14964939E+04  d E =-.149649E+04
   6 F= -.14964961E+04 E0= -.14964961E+04  d E =-.149650E+04
   7 F= -.14964972E+04 E0= -.14964972E+04  d E =-.149650E+04
   8 F= -.14964987E+04 E0= -.14964987E+04  d E =-.149650E+04
   9 F= -.14964989E+04 E0= -.14964989E+04  d E =-.149650E+04
  10 F= -.14964993E+04 E0= -.14964993E+04  d E =-.149650E+04
  11 F= -.14964997E+04 E0= -.14964997E+04  d E =-.149650E+04
  12 F= -.14965009E+04 E0= -.14965009E+04  d E =-.149650E+04
   1 F= -.14965007E+04 E0= -.14965007E+04  d E =-.698976E-41

       N       E                     dE             d eps       ncg     rms          rms(c)
...
DAV:   3    -0.149649646746E+04    0.10409E+00   -0.45678E-01   968   0.106E+00    0.117E+00
DAV:   4    -0.149650205965E+04   -0.55922E-02   -0.17157E-01  1144   0.651E-01    0.886E-01
DAV:   5    -0.149650244575E+04   -0.38610E-03   -0.15139E-02   896   0.217E-01    0.516E-01
DAV:   6    -0.149650110957E+04    0.13362E-02   -0.35142E-03   888   0.121E-01    0.250E-01
DAV:   7    -0.149650083593E+04    0.27364E-03   -0.27559E-03   800   0.826E-02    0.116E-01
DAV:   8    -0.149650074902E+04    0.86914E-04   -0.34990E-04   472   0.479E-02
   1 F= -.14965007E+04 E0= -.14965007E+04  d E =-.698976E-41

  free  energy   TOTEN  =     -1496.50074902 eV
  energy  without entropy=    -1496.50074902  energy(sigma->0) =    -1496.50074902
```

At this charge every ion could keep its nominal one. It started from the perfect crystal's positions, slightly shaken. In 14 steps F fell by 0.23 eV, E0 ended at −1496.5007 eV, and the largest force ended at 0.043 eV/Å. Its electrons are even in number, and this run had no unpaired spins. The relaxation and the second sampling of k took 10 min of wall time on 16 CPU cores.

Its atoms are Cl 1 to 54, K 55 to 57, Ag 58 to 61, Sn 62 to 79, Ba 80, Au 81 to 86 and Tl 87 to 90. These are the relaxed atoms nearest to the defect, and any others that moved far.

| Atom | From the defect (Å) | Offset x, y, z (Å) | Moved (Å) |
|---|---|---|---|
| Ba80 (the defect's) | 0.00 | 0.00 0.00 0.00 | 0.06 |
| Cl28 | 3.09 | 1.38 −0.45 2.73 | 0.03 |
| Cl8 | 3.17 | −2.48 −0.86 −1.77 | 0.09 |
| Cl41 | 3.19 | 2.40 2.08 −0.22 | 0.10 |
| Cl40 | 3.20 | −1.55 2.63 −0.95 | 0.09 |
| Cl9 | 3.23 | −2.01 −1.93 1.63 | 0.03 |
| Cl11 | 3.27 | 2.92 −0.91 −1.16 | 0.07 |
| Cl12 | 3.32 | 0.63 −3.26 −0.11 | 0.09 |
| Cl53 | 3.38 | 0.44 0.87 −3.24 | 0.15 |
| Cl47 | 3.66 | −1.50 1.47 2.99 | 0.12 |
| Sn79 | 4.20 | −0.03 3.20 −2.73 | 0.05 |
| Sn64 | 4.26 | −3.93 −1.66 0.08 | 0.07 |
| Sn65 | 4.45 | 2.58 −3.29 −1.52 | 0.03 |
| Cl19 | 4.59 | −4.48 0.52 0.85 | 0.08 |

VASP's levels round the last filled one were these, in eV.

```
 k-point     1 :       0.2300    0.2700    0.2920
  band No.  band energies     occupation
    406       1.0824      2.00000
    407       1.1255      2.00000
    408       1.2166      2.00000
    409       1.2464      2.00000
    410       1.3629      2.00000
    411       1.4283      2.00000
    412       3.8047      0.00000
    413       3.8526      0.00000
    414       4.0006      0.00000
    415       4.0241      0.00000
    416       4.1408      0.00000
    417       4.2427      0.00000
```

The mean potential at the atoms differs from the perfect cell's so that −0.085 eV is added to each, and the perfect cell's highest filled level, 1.335 eV, is taken away. The shares are from VASP's projections on the atoms.

| Band | Level (eV) | Filling | Atoms spanned | Largest shares |
|---|---|---|---|---|
| 411 | 0.01 | 1.00 | 28 | Au84 8%, Au83 8%, Sn66 7% |
| 412 | 2.39 | 0.00 | 29.9 | Sn65 9%, Au83 7%, Sn63 5% |

VASP's potentials at the atoms were these, in eV.

```
       1 -96.2079       2 -96.4781       3 -96.2418       4 -96.4488       5 -96.5808
       6 -96.7114       7 -96.3109       8 -96.5923       9 -96.6518      10 -96.5489
      11 -96.6615      12 -96.7282      13 -96.1155      14 -96.2985      15 -96.2293
      16 -96.3261      17 -96.5437      18 -96.6214      19 -96.3723      20 -96.4469
      21 -96.2312      22 -96.1327      23 -96.3682      24 -96.2862      25 -96.4140
      26 -96.4116      27 -96.7303      28 -96.3074      29 -96.5059      30 -96.2658
      31 -96.4419      32 -96.6118      33 -96.7131      34 -96.3059      35 -96.3148
      36 -96.4368      37 -96.5064      38 -96.4923      39 -96.5147      40 -96.4973
      41 -96.5773      42 -96.3155      43 -96.3161      44 -96.6738      45 -96.5865
      46 -96.2537      47 -96.6292      48 -96.2269      49 -96.1685      50 -96.3531
      51 -96.3604      52 -96.5587      53 -96.6802      54 -96.8186      55 -14.1715
      56 -13.9611      57 -14.1172      58 -79.9282      59 -79.8881      60 -79.9768
      61 -79.8494      62-110.4045      63-110.5433      64-110.5670      65-110.7916
      66-110.2971      67-110.4399      68-110.4290      69-110.1830      70-110.4388
      71-110.3533      72-110.5519      73-110.4024      74-110.7188      75-110.4135
      76-110.4337      77-110.3723      78-110.1474      79-110.6508      80 -42.5511
      81 -76.5553      82 -76.5596      83 -76.1280      84 -76.5358      85 -76.6085
      86 -76.1900      87 -92.1334      88 -92.4250      89 -92.1187      90 -92.3698
```

The point-charge model gives +0.144 eV for the images. Beyond 6.66 Å the 46 far atoms' potentials differ from the model's by −0.075 V, with a scatter of 0.033 V. So E_corr = 0.144 − (+1)(−0.075) = +0.219 eV.

E_defect − E_perfect = −1496.5007 − (−1470.9665) = −25.534 eV.

With the second sampling of k the same atoms gave this.

```
   1 F= -.14965054E+04 E0= -.14965054E+04  d E =-.270211E-16
```

There the difference is −1496.5054 − (−1470.9708) = −25.535 eV. The error bar is √(0.000² + 0.033² + 0.001²), which is rounded to 0.03 eV.

Against the pure elements, with E_F = 0, E_f = −25.534 + (0.219) + (−5.709) − (−26.196) + (+1)(1.057) = −3.77 ± 0.03 eV. It becomes −3.77 + (−3.71) − (−6.63) = −0.85 eV when fixed by the rival phases.

##### Charge 0

VASP printed this energy after each step of the relaxation, in eV, and then these last iterations.

```
   1 F= -.14924208E+04 E0= -.14924192E+04  d E =-.324302E-02  mag=     1.0042
   1 F= -.14926252E+04 E0= -.14926196E+04  d E =-.149263E+04  mag=     0.0347
   2 F= -.14927754E+04 E0= -.14927702E+04  d E =-.149278E+04  mag=     0.2597
   3 F= -.14928089E+04 E0= -.14928065E+04  d E =-.149281E+04  mag=     0.7362
   4 F= -.14928063E+04 E0= -.14928063E+04  d E =-.149281E+04  mag=     1.0225
   5 F= -.14928991E+04 E0= -.14928991E+04  d E =-.149290E+04  mag=     1.0098
   6 F= -.14929327E+04 E0= -.14929327E+04  d E =-.149293E+04  mag=     1.0152
   7 F= -.14929434E+04 E0= -.14929434E+04  d E =-.149294E+04  mag=     1.0008
   8 F= -.14929540E+04 E0= -.14929540E+04  d E =-.149295E+04  mag=     0.9996
   9 F= -.14929575E+04 E0= -.14929575E+04  d E =-.149296E+04  mag=     1.0005
  10 F= -.14929610E+04 E0= -.14929610E+04  d E =-.149296E+04  mag=     1.0007
  11 F= -.14929630E+04 E0= -.14929630E+04  d E =-.149296E+04  mag=     0.9990
  12 F= -.14929645E+04 E0= -.14929645E+04  d E =-.149296E+04  mag=     0.9991
  13 F= -.14929647E+04 E0= -.14929647E+04  d E =-.149296E+04  mag=     1.0008
  14 F= -.14929660E+04 E0= -.14929660E+04  d E =-.149297E+04  mag=     0.9996
   1 F= -.14929662E+04 E0= -.14929662E+04  d E =-.611426E-27  mag=     1.0000

       N       E                     dE             d eps       ncg     rms          rms(c)
...
DAV:   2    -0.149299554210E+04    0.84026E-01   -0.35802E-01  1856   0.115E+00    0.144E+00
DAV:   3    -0.149296585149E+04    0.29691E-01   -0.13761E-01  1928   0.593E-01    0.630E-01
DAV:   4    -0.149296666301E+04   -0.81151E-03   -0.49670E-02  2256   0.370E-01    0.458E-01
DAV:   5    -0.149296672356E+04   -0.60558E-04   -0.57507E-03  1712   0.126E-01    0.267E-01
DAV:   6    -0.149296637927E+04    0.34429E-03   -0.95934E-04  1568   0.637E-02    0.131E-01
DAV:   7    -0.149296620822E+04    0.17105E-03   -0.61073E-04  1256   0.496E-02
   1 F= -.14929662E+04 E0= -.14929662E+04  d E =-.611426E-27  mag=     1.0000

  free  energy   TOTEN  =     -1492.96620822 eV
  energy  without entropy=    -1492.96620822  energy(sigma->0) =    -1492.96620822
```

It has 1 electron more than the nominal charges would give. It started from PET-MAD's structure, with the bonds round one or two ions bent to hold the extra charge, slightly shaken. In 16 steps F fell by 0.55 eV, E0 ended at −1492.9662 eV, and the largest force ended at 0.023 eV/Å. The cell's moment is 1.00 μB. The relaxation and the second sampling of k took 34 min of wall time on 16 CPU cores.

Its atoms are Cl 1 to 54, K 55 to 57, Ag 58 to 61, Sn 62 to 79, Ba 80, Au 81 to 86 and Tl 87 to 90. These are the relaxed atoms nearest to the defect, and any others that moved far or hold much spin, with the moments that VASP found in their spheres.

| Atom | From the defect (Å) | Offset x, y, z (Å) | Moved (Å) | Moment (μB) |
|---|---|---|---|---|
| Ba80 (the defect's) | 0.00 | 0.00 0.00 0.00 | 0.07 | 0.00 |
| Cl28 | 3.09 | 1.34 −0.38 2.76 | 0.09 | 0.00 |
| Cl8 | 3.15 | −2.48 −0.86 −1.75 | 0.13 | 0.00 |
| Cl12 | 3.15 | 0.42 −3.12 0.08 | 0.33 | 0.07 |
| Cl41 | 3.19 | 2.38 2.10 −0.26 | 0.07 | 0.00 |
| Cl40 | 3.22 | −1.57 2.65 −0.96 | 0.10 | 0.00 |
| Cl11 | 3.23 | 2.88 −0.96 −1.10 | 0.14 | 0.01 |
| Cl9 | 3.28 | −2.16 −1.79 1.71 | 0.18 | 0.00 |
| Cl53 | 3.39 | 0.42 0.90 −3.25 | 0.16 | 0.00 |
| Cl47 | 3.68 | −1.56 1.51 2.98 | 0.12 | 0.00 |
| Sn79 | 4.23 | −0.06 3.23 −2.73 | 0.05 | 0.00 |
| Sn64 | 4.30 | −3.99 −1.59 0.08 | 0.09 | 0.00 |
| Sn65 | 4.38 | 2.33 −3.37 −1.56 | 0.25 | 0.15 |
| Sn75 | 4.60 | 2.69 3.20 1.93 | 0.08 | 0.00 |
| Cl10 | 4.73 | 1.30 −2.60 −3.73 | 0.34 | 0.06 |
| Au82 | 7.09 | 3.75 −5.65 −2.07 | 0.05 | 0.10 |

VASP's levels round the last filled one were these, in eV.

```
 spin component 1
 k-point     1 :       0.2300    0.2700    0.2920
  band No.  band energies     occupation
    407       1.1589      1.00000
    408       1.1844      1.00000
    409       1.2561      1.00000
    410       1.3564      1.00000
    411       1.4584      1.00000
    412       3.1933      1.00000
    413       3.7918      0.00000
    414       3.9530      0.00000
    415       3.9796      0.00000
    416       4.1091      0.00000
    417       4.3378      0.00000
    418       4.6163      0.00000
 spin component 2
 k-point     1 :       0.2300    0.2700    0.2920
  band No.  band energies     occupation
    406       1.0952      1.00000
    407       1.1779      1.00000
    408       1.2086      1.00000
    409       1.2640      1.00000
    410       1.3679      1.00000
    411       1.4893      1.00000
    412       3.5106      0.00000
    413       3.7943      0.00000
    414       3.9618      0.00000
    415       3.9921      0.00000
    416       4.1108      0.00000
    417       4.3742      0.00000
```

The mean potential at the atoms differs from the perfect cell's so that −0.110 eV is added to each, and the perfect cell's highest filled level, 1.335 eV, is taken away. The shares are from VASP's projections on the atoms.

| Spin | Band | Level (eV) | Filling | Atoms spanned | Largest shares |
|---|---|---|---|---|---|
| up | 412 | 1.75 | 1.00 | 9.7 | Sn65 19%, Au82 14%, Sn63 12% |
| up | 413 | 2.35 | 0.00 | 18.4 | Sn74 12%, Au86 11%, Au85 7% |
| down | 411 | 0.04 | 1.00 | 19.5 | Au83 15%, Cl17 9%, Sn66 6% |
| down | 412 | 2.07 | 0.00 | 10.8 | Sn65 18%, Au82 13%, Sn63 12% |

E_defect − E_perfect = −1492.9662 − (−1470.9665) = −22.000 eV.

With the second sampling of k the same atoms gave this.

```
   1 F= -.14929550E+04 E0= -.14929550E+04  d E =-.354498E-30  mag=     1.0000
```

There the difference is −1492.9550 − (−1470.9708) = −21.984 eV. The error bar is √(0.016² + 0.001²), which is rounded to 0.02 eV.

Against the pure elements, with E_F = 0, E_f = −22.000 + (−5.709) − (−26.196) = −1.51 ± 0.02 eV. It becomes −1.51 + (−3.71) − (−6.63) = 1.41 eV when fixed by the rival phases.

##### Charge −1

VASP printed this energy after each step of the relaxation, in eV, and then these last iterations.

```
   1 F= -.14893632E+04 E0= -.14893632E+04  d E =-.997856E-04
   1 F= -.14896886E+04 E0= -.14896886E+04  d E =-.148969E+04
   2 F= -.14897629E+04 E0= -.14897629E+04  d E =-.148976E+04
   3 F= -.14897985E+04 E0= -.14897985E+04  d E =-.148980E+04
   4 F= -.14898219E+04 E0= -.14898219E+04  d E =-.148982E+04
   5 F= -.14898424E+04 E0= -.14898424E+04  d E =-.148984E+04
   6 F= -.14898325E+04 E0= -.14898325E+04  d E =-.148983E+04
   7 F= -.14898720E+04 E0= -.14898720E+04  d E =-.148987E+04
   8 F= -.14898845E+04 E0= -.14898845E+04  d E =-.148988E+04
   9 F= -.14898944E+04 E0= -.14898944E+04  d E =-.148989E+04
  10 F= -.14898814E+04 E0= -.14898814E+04  d E =-.148988E+04
  11 F= -.14899126E+04 E0= -.14899126E+04  d E =-.148991E+04
  12 F= -.14899198E+04 E0= -.14899198E+04  d E =-.148992E+04
  13 F= -.14899253E+04 E0= -.14899253E+04  d E =-.148993E+04
  14 F= -.14899318E+04 E0= -.14899318E+04  d E =-.148993E+04
  15 F= -.14899381E+04 E0= -.14899381E+04  d E =-.148994E+04
  16 F= -.14899434E+04 E0= -.14899434E+04  d E =-.148994E+04
  17 F= -.14899475E+04 E0= -.14899475E+04  d E =-.148995E+04
  18 F= -.14899466E+04 E0= -.14899466E+04  d E =-.148995E+04
  19 F= -.14899523E+04 E0= -.14899523E+04  d E =-.148995E+04
  20 F= -.14898981E+04 E0= -.14898981E+04  d E =-.148990E+04
  21 F= -.14899559E+04 E0= -.14899559E+04  d E =-.148996E+04
   1 F= -.14899584E+04 E0= -.14899584E+04  d E =-.602354E-35
   1 F= -.14898939E+04 E0= -.14898939E+04  d E =-.103501E-24
   1 F= -.14899604E+04 E0= -.14899604E+04  d E =-.102212E-39

       N       E                     dE             d eps       ncg     rms          rms(c)
...
DAV:   8    -0.148996189489E+04    0.14937E-01   -0.45361E-02  1032   0.464E-01    0.110E+00
DAV:   9    -0.148995925880E+04    0.26361E-02   -0.64398E-02   904   0.400E-01    0.575E-01
DAV:  10    -0.148996073495E+04   -0.14762E-02   -0.11848E-02   864   0.210E-01    0.368E-01
DAV:  11    -0.148996040459E+04    0.33037E-03   -0.90200E-04   728   0.687E-02    0.227E-01
DAV:  12    -0.148996033675E+04    0.67842E-04   -0.21548E-03   800   0.697E-02    0.671E-02
DAV:  13    -0.148996038662E+04   -0.49878E-04   -0.29263E-04   496   0.388E-02
   1 F= -.14899604E+04 E0= -.14899604E+04  d E =-.102212E-39

  free  energy   TOTEN  =     -1489.96038662 eV
  energy  without entropy=    -1489.96038662  energy(sigma->0) =    -1489.96038662
```

It has 2 electrons more than the nominal charges would give. It started from the neutral state's atoms. In 25 steps F fell by 0.60 eV, E0 ended at −1489.9604 eV, and the largest force ended at 0.042 eV/Å. Its electrons are even in number, and this run had no unpaired spins. The relaxation and the second sampling of k took 59 min of wall time on 16 CPU cores.

Its atoms are Cl 1 to 54, K 55 to 57, Ag 58 to 61, Sn 62 to 79, Ba 80, Au 81 to 86 and Tl 87 to 90. These are the relaxed atoms nearest to the defect, and any others that moved far.

| Atom | From the defect (Å) | Offset x, y, z (Å) | Moved (Å) |
|---|---|---|---|
| Ba80 (the defect's) | 0.00 | 0.00 0.00 0.00 | 0.34 |
| Cl12 | 3.09 | 0.72 −2.96 0.48 | 0.91 |
| Cl28 | 3.09 | 1.30 −0.21 2.80 | 0.40 |
| Cl11 | 3.10 | 2.47 −0.99 −1.60 | 0.45 |
| Cl41 | 3.18 | 2.39 2.04 −0.46 | 0.15 |
| Cl8 | 3.18 | −2.36 −0.84 −1.96 | 0.28 |
| Cl9 | 3.28 | −2.30 −1.81 1.48 | 0.24 |
| Cl40 | 3.30 | −1.58 2.62 −1.23 | 0.13 |
| Cl47 | 3.55 | −1.64 1.52 2.76 | 0.08 |
| Cl53 | 3.77 | 0.36 0.94 −3.63 | 0.04 |
| Sn65 | 4.28 | 1.55 −3.40 −2.09 | 1.00 |
| Sn64 | 4.30 | −4.00 −1.55 −0.25 | 0.08 |
| Sn79 | 4.38 | −0.06 3.21 −2.98 | 0.04 |
| Sn75 | 4.55 | 2.76 3.22 1.66 | 0.15 |
| Ag59 | 4.80 | −0.77 0.04 4.74 | 0.35 |
| Cl10 | 5.43 | 1.51 −2.40 −4.62 | 0.88 |
| Sn68 | 5.57 | −3.70 2.88 3.01 | 0.36 |
| Cl49 | 5.59 | −2.97 4.51 1.44 | 0.44 |
| Au83 | 5.69 | 4.45 −3.36 −1.13 | 0.69 |
| Au82 | 6.82 | 3.47 −5.35 −2.43 | 0.33 |
| Cl21 | 7.01 | −2.82 4.18 4.87 | 0.50 |
| Cl16 | 7.15 | 1.45 5.04 4.86 | 0.44 |
| Cl17 | 7.84 | 5.76 −5.24 0.94 | 0.38 |
| Cl51 | 8.51 | −3.66 −4.03 6.54 | 0.30 |

VASP's levels round the last filled one were these, in eV.

```
 k-point     1 :       0.2300    0.2700    0.2920
  band No.  band energies     occupation
    407       1.1873      2.00000
    408       1.2501      2.00000
    409       1.3606      2.00000
    410       1.4168      2.00000
    411       1.5817      2.00000
    412       2.4300      2.00000
    413       3.7501      0.00000
    414       3.9831      0.00000
    415       4.0025      0.00000
    416       4.1086      0.00000
    417       4.4199      0.00000
    418       4.6033      0.00000
```

The mean potential at the atoms differs from the perfect cell's so that −0.132 eV is added to each, and the perfect cell's highest filled level, 1.335 eV, is taken away. The shares are from VASP's projections on the atoms.

| Band | Level (eV) | Filling | Atoms spanned | Largest shares |
|---|---|---|---|---|
| 411 | 0.11 | 1.00 | 9.1 | Au83 29%, Cl17 9%, Cl11 6% |
| 412 | 0.96 | 1.00 | 8.1 | Sn65 26%, Au82 14%, Sn63 10% |
| 413 | 2.28 | 0.00 | 15.8 | Sn74 14%, Au86 12%, Sn72 9% |

VASP's potentials at the atoms were these, in eV.

```
       1 -96.2991       2 -96.5026       3 -96.3370       4 -96.4097       5 -96.2554
       6 -96.3080       7 -96.4666       8 -96.7462       9 -96.7170      10 -95.2956
      11 -95.9828      12 -95.4548      13 -96.1066      14 -96.3269      15 -96.1624
      16 -96.3131      17 -96.1167      18 -96.5703      19 -96.5482      20 -96.6069
      21 -96.4109      22 -96.2279      23 -96.4301      24 -96.3226      25 -96.4328
      26 -96.4399      27 -96.7877      28 -96.2875      29 -96.5890      30 -96.3296
      31 -96.5686      32 -96.7368      33 -96.7341      34 -95.9097      35 -96.1550
      36 -96.3366      37 -96.6548      38 -96.6015      39 -96.6463      40 -96.5193
      41 -96.6305      42 -96.4441      43 -96.3820      44 -96.7911      45 -96.6805
      46 -96.0959      47 -96.7492      48 -96.3379      49 -96.1861      50 -96.3678
      51 -96.3680      52 -96.6463      53 -96.6470      54 -96.8702      55 -14.2819
      56 -14.1642      57 -14.0913      58 -80.0380      59 -79.9806      60 -79.8820
      61 -80.0055      62-110.4360      63-110.0828      64-110.7244      65-109.4864
      66-110.2647      67-110.4227      68-110.4950      69-110.2750      70-110.3696
      71-110.4676      72-110.6940      73-110.2151      74-110.8596      75-110.5365
      76-110.5196      77-110.4580      78-110.1881      79-110.7059      80 -42.4055
      81 -76.6215      82 -75.9000      83 -75.0064      84 -76.6590      85 -76.7224
      86 -76.3775      87 -91.9104      88 -92.1101      89 -92.3274      90 -92.4513
```

The point-charge model gives +0.144 eV for the images. Beyond 6.66 Å the 47 far atoms' potentials differ from the model's by −0.159 V, with a scatter of 0.179 V. So E_corr = 0.144 − (−1)(−0.159) = −0.015 eV.

E_defect − E_perfect = −1489.9604 − (−1470.9665) = −18.994 eV.

With the second sampling of k the same atoms gave this.

```
   1 F= -.14899630E+04 E0= -.14899630E+04  d E =-.103366E-12
```

There the difference is −1489.9630 − (−1470.9708) = −18.992 eV. The error bar is √(0.002² + 0.179² + 0.001²), which is rounded to 0.18 eV.

Against the pure elements, with E_F = 0, E_f = −18.994 + (−0.015) + (−5.709) − (−26.196) + (−1)(1.057) = 0.42 ± 0.18 eV. It becomes 0.42 + (−3.71) − (−6.63) = 3.34 eV when fixed by the rival phases.

##### Its transition levels

Its lowest states cross where E_F = (0.42 − (−3.77))/2 = 2.10 eV, from +1 to −1.

#### The S-on-Cl substitute, on site Cl17

##### Charge +1, started with one Sn oxidised by two

VASP printed this energy after each step of the relaxation, in eV, and then these last iterations.

```
   1 F= -.14681019E+04 E0= -.14681019E+04  d E =-.763188E-27
   1 F= -.14708115E+04 E0= -.14708115E+04  d E =-.147081E+04
   2 F= -.14717190E+04 E0= -.14717190E+04  d E =-.147172E+04
   3 F= -.14720793E+04 E0= -.14720793E+04  d E =-.147208E+04
   4 F= -.14722319E+04 E0= -.14722319E+04  d E =-.147223E+04
   5 F= -.14723551E+04 E0= -.14723551E+04  d E =-.147236E+04
   6 F= -.14724427E+04 E0= -.14724427E+04  d E =-.147244E+04
   7 F= -.14725122E+04 E0= -.14725122E+04  d E =-.147251E+04
   8 F= -.14726158E+04 E0= -.14726158E+04  d E =-.147262E+04
   9 F= -.14727079E+04 E0= -.14727079E+04  d E =-.147271E+04
  10 F= -.14727773E+04 E0= -.14727773E+04  d E =-.147278E+04
  11 F= -.14728410E+04 E0= -.14728410E+04  d E =-.147284E+04
  12 F= -.14723442E+04 E0= -.14723442E+04  d E =-.147234E+04
  13 F= -.14728895E+04 E0= -.14728895E+04  d E =-.147289E+04
  14 F= -.14729478E+04 E0= -.14729478E+04  d E =-.147295E+04
  15 F= -.14729875E+04 E0= -.14729875E+04  d E =-.147299E+04
  16 F= -.14730318E+04 E0= -.14730318E+04  d E =-.147303E+04
  17 F= -.14730843E+04 E0= -.14730843E+04  d E =-.147308E+04
  18 F= -.14731241E+04 E0= -.14731241E+04  d E =-.147312E+04
  19 F= -.14731628E+04 E0= -.14731628E+04  d E =-.147316E+04
  20 F= -.14731907E+04 E0= -.14731907E+04  d E =-.147319E+04
  21 F= -.14732111E+04 E0= -.14732111E+04  d E =-.147321E+04
  22 F= -.14732229E+04 E0= -.14732229E+04  d E =-.147322E+04
  23 F= -.14732342E+04 E0= -.14732342E+04  d E =-.147323E+04
  24 F= -.14732398E+04 E0= -.14732398E+04  d E =-.147324E+04
  25 F= -.14732458E+04 E0= -.14732458E+04  d E =-.147325E+04
  26 F= -.14732509E+04 E0= -.14732509E+04  d E =-.147325E+04
  27 F= -.14732557E+04 E0= -.14732557E+04  d E =-.147326E+04
  28 F= -.14732579E+04 E0= -.14732579E+04  d E =-.147326E+04
  29 F= -.14732602E+04 E0= -.14732602E+04  d E =-.147326E+04
  30 F= -.14732582E+04 E0= -.14732582E+04  d E =-.147326E+04
  31 F= -.14732612E+04 E0= -.14732612E+04  d E =-.147326E+04
  32 F= -.14732612E+04 E0= -.14732612E+04  d E =-.147326E+04
   1 F= -.14732630E+04 E0= -.14732630E+04  d E =-.780528E-34
   1 F= -.14731098E+04 E0= -.14731098E+04  d E =-.725514E-24
   1 F= -.14732636E+04 E0= -.14732636E+04  d E =-.236650E-12

       N       E                     dE             d eps       ncg     rms          rms(c)
...
DAV:   8    -0.147327069413E+04    0.62488E-02   -0.77704E-02   920   0.624E-01    0.143E+00
DAV:   9    -0.147326097415E+04    0.97200E-02   -0.72477E-02   920   0.442E-01    0.535E-01
DAV:  10    -0.147326483381E+04   -0.38597E-02   -0.40636E-02  1096   0.321E-01    0.424E-01
DAV:  11    -0.147326367524E+04    0.11586E-02   -0.47842E-03   872   0.139E-01    0.240E-01
DAV:  12    -0.147326372171E+04   -0.46470E-04   -0.76032E-03   768   0.115E-01    0.208E-01
DAV:  13    -0.147326356753E+04    0.15418E-03   -0.49585E-04   552   0.665E-02
   1 F= -.14732636E+04 E0= -.14732636E+04  d E =-.236650E-12

  free  energy   TOTEN  =     -1473.26356753 eV
  energy  without entropy=    -1473.26356753  energy(sigma->0) =    -1473.26356753
```

It has 2 holes more than the nominal charges would give. It started from the atoms of charge 0, with that cation's neighbours drawn in. In 36 steps F fell by 5.16 eV, E0 ended at −1473.2636 eV, and the largest force ended at 0.044 eV/Å. Its electrons are even in number, and this run had no unpaired spins. The relaxation and the second sampling of k took 45 min of wall time on 16 CPU cores.

Its atoms are S 1, Cl 2 to 54, K 55 to 58, Ag 59 to 62, Sn 63 to 80, Au 81 to 86 and Tl 87 to 90. These are the relaxed atoms nearest to the defect, and any others that moved far.

| Atom | From the defect (Å) | Offset x, y, z (Å) | Moved (Å) |
|---|---|---|---|
| S1 (the defect's) | 0.00 | 0.00 0.00 0.00 | 0.76 |
| Sn76 | 2.30 | −1.75 −1.45 −0.35 | 0.73 |
| Au86 | 2.45 | −0.75 1.56 −1.73 | 0.72 |
| Cl23 | 3.41 | 3.40 0.13 0.24 | 0.18 |
| Au81 | 3.60 | 0.73 −2.37 2.60 | 0.62 |
| Cl30 | 3.71 | −1.61 3.16 1.10 | 0.30 |
| Sn79 | 3.75 | 1.43 2.41 2.49 | 0.10 |
| Cl42 | 3.88 | −1.60 −2.58 −2.41 | 0.41 |
| Sn78 | 3.92 | 3.07 −1.57 1.86 | 0.28 |
| Cl43 | 3.96 | −3.88 −0.57 −0.53 | 0.80 |
| Cl8 | 4.17 | 2.40 0.78 −3.32 | 0.17 |
| Cl29 | 4.19 | −2.27 −3.41 0.91 | 1.69 |
| Sn65 | 4.22 | 0.47 3.93 −1.48 | 0.29 |
| Au85 | 4.29 | −1.90 0.23 −3.85 | 0.19 |
| Sn63 | 5.54 | 0.29 −5.05 2.25 | 0.53 |
| Cl48 | 5.58 | 4.18 −0.41 3.67 | 0.47 |
| Cl20 | 6.10 | −0.17 6.07 −0.59 | 0.31 |
| Cl39 | 6.12 | −2.50 4.81 −2.84 | 0.36 |
| Sn80 | 6.25 | −3.77 −1.30 −4.80 | 0.40 |
| Cl41 | 6.72 | −5.50 −2.03 −3.29 | 0.54 |
| Ag59 | 7.11 | 0.79 3.83 5.94 | 0.32 |
| Cl53 | 7.27 | −3.26 −3.58 −5.43 | 0.41 |
| Ag60 | 7.58 | 3.29 5.83 3.56 | 0.82 |
| Cl22 | 7.75 | −6.79 −0.38 3.72 | 0.46 |

VASP's levels round the last filled one were these, in eV.

```
 k-point     1 :       0.2300    0.2700    0.2920
  band No.  band energies     occupation
    404       1.0768      2.00000
    405       1.0877      2.00000
    406       1.1600      2.00000
    407       1.2444      2.00000
    408       1.2939      2.00000
    409       1.3798      2.00000
    410       3.6982      0.00000
    411       3.7987      0.00000
    412       3.8622      0.00000
    413       3.9484      0.00000
    414       4.0156      0.00000
    415       4.1078      0.00000
```

The mean potential at the atoms differs from the perfect cell's so that +0.009 eV is added to each, and the perfect cell's highest filled level, 1.335 eV, is taken away. The shares are from VASP's projections on the atoms.

| Band | Level (eV) | Filling | Atoms spanned | Largest shares |
|---|---|---|---|---|
| 409 | 0.05 | 1.00 | 26.9 | Au83 10%, Au84 8%, Sn67 6% |
| 410 | 2.37 | 0.00 | 20.6 | Sn76 12%, S1 10%, Au86 8% |

VASP's potentials at the atoms were these, in eV.

```
       1 -92.1394       2 -96.3383       3 -96.4869       4 -96.2431       5 -96.5857
       6 -96.5952       7 -96.7569       8 -96.3935       9 -96.3805      10 -96.4134
      11 -96.5381      12 -96.5186      13 -96.5824      14 -96.2218      15 -96.4067
      16 -96.3421      17 -96.6192      18 -96.5689      19 -96.7463      20 -96.1520
      21 -96.6486      22 -96.4891      23 -96.4209      24 -96.5085      25 -96.4947
      26 -96.5469      27 -96.5461      28 -96.9753      29 -97.2332      30 -96.5981
      31 -96.3247      32 -96.4991      33 -96.6288      34 -96.8216      35 -96.3517
      36 -96.2971      37 -96.3253      38 -96.4204      39 -96.6528      40 -96.6028
      41 -96.4262      42 -97.0694      43 -96.9291      44 -96.4097      45 -96.6213
      46 -96.2458      47 -96.7220      48 -96.4298      49 -96.3033      50 -96.3868
      51 -96.3794      52 -96.8942      53 -96.4504      54 -96.8985      55 -14.1919
      56 -14.0095      57 -14.2981      58 -14.4112      59 -80.0922      60 -80.0793
      61 -80.0555      62 -79.9609      63-110.4338      64-110.5831      65-110.3967
      66-110.7299      67-110.3909      68-110.6717      69-110.5074      70-110.3828
      71-110.5522      72-110.4249      73-110.5883      74-110.3889      75-110.7788
      76-111.2716      77-110.4645      78-110.5722      79-110.1944      80-110.6190
      81 -76.3286      82 -76.6228      83 -76.1043      84 -76.6470      85 -76.6854
      86 -76.1929      87 -92.2880      88 -92.4432      89 -92.3109      90 -92.4551
```

The point-charge model gives +0.144 eV for the images. Beyond 6.66 Å the 47 far atoms' potentials differ from the model's by +0.014 V, with a scatter of 0.101 V. So E_corr = 0.144 − (+1)(0.014) = +0.130 eV.

E_defect − E_perfect = −1473.2636 − (−1470.9665) = −2.297 eV.

With the second sampling of k the same atoms gave this.

```
   1 F= -.14732766E+04 E0= -.14732766E+04  d E =-.648587E-28
```

There the difference is −1473.2766 − (−1470.9708) = −2.306 eV. The error bar is √(0.009² + 0.101² + 0.001²), which is rounded to 0.10 eV.

Against the pure elements, with E_F = 0, E_f = −2.297 + (0.130) + (−5.949) − (−7.876) + (+1)(1.057) = 0.82 ± 0.10 eV. It becomes 0.82 + (−0.92) − (−0.24) = 0.14 eV when fixed by the rival phases.

##### Charge 0

VASP printed this energy after each step of the relaxation, in eV, and then these last iterations.

```
   1 F= -.14706479E+04 E0= -.14706479E+04  d E =-.100072E-10  mag=     1.0000
   1 F= -.14709433E+04 E0= -.14709433E+04  d E =-.147094E+04  mag=     1.0000
   2 F= -.14710259E+04 E0= -.14710259E+04  d E =-.147103E+04  mag=     1.0000
   3 F= -.14710529E+04 E0= -.14710529E+04  d E =-.147105E+04  mag=     1.0000
   4 F= -.14710682E+04 E0= -.14710682E+04  d E =-.147107E+04  mag=     1.0000
   5 F= -.14710765E+04 E0= -.14710765E+04  d E =-.147108E+04  mag=     1.0000
   6 F= -.14710841E+04 E0= -.14710841E+04  d E =-.147108E+04  mag=     1.0000
   7 F= -.14710871E+04 E0= -.14710871E+04  d E =-.147109E+04  mag=     1.0000
   8 F= -.14710839E+04 E0= -.14710839E+04  d E =-.147108E+04  mag=     1.0000
   9 F= -.14710911E+04 E0= -.14710911E+04  d E =-.147109E+04  mag=     1.0000
  10 F= -.14710903E+04 E0= -.14710903E+04  d E =-.147109E+04  mag=     1.0000
  11 F= -.14710939E+04 E0= -.14710939E+04  d E =-.147109E+04  mag=     1.0000
   1 F= -.14710956E+04 E0= -.14710956E+04  d E =-.104311E-24  mag=     1.0000
   1 F= -.14710569E+04 E0= -.14710569E+04  d E =-.106182E-24  mag=     1.0000
   1 F= -.14710966E+04 E0= -.14710966E+04  d E =-.191617E-24  mag=     1.0000

       N       E                     dE             d eps       ncg     rms          rms(c)
...
DAV:   9    -0.147110137700E+04    0.55034E-02   -0.27090E-02  2136   0.303E-01    0.434E-01
DAV:  10    -0.147109853405E+04    0.28430E-02   -0.11122E-02  2112   0.323E-01    0.242E-01
DAV:  11    -0.147109817827E+04    0.35578E-03   -0.98758E-03  1728   0.167E-01    0.316E-01
DAV:  12    -0.147109706724E+04    0.11110E-02   -0.30072E-03  1872   0.120E-01    0.122E-01
DAV:  13    -0.147109658215E+04    0.48509E-03   -0.24012E-03  1640   0.136E-01    0.128E-01
DAV:  14    -0.147109657989E+04    0.22588E-05   -0.15421E-03  1712   0.704E-02
   1 F= -.14710966E+04 E0= -.14710966E+04  d E =-.191617E-24  mag=     1.0000

  free  energy   TOTEN  =     -1471.09657989 eV
  energy  without entropy=    -1471.09657989  energy(sigma->0) =    -1471.09657989
```

It has 1 hole more than the nominal charges would give. It started from PET-MAD's structure, with the bonds round one or two ions bent to hold the extra charge, slightly shaken. In 15 steps F fell by 0.45 eV, E0 ended at −1471.0966 eV, and the largest force ended at 0.108 eV/Å. The cell's moment is 1.00 μB. The relaxation and the second sampling of k took 39 min of wall time on 16 CPU cores.

Its atoms are S 1, Cl 2 to 54, K 55 to 58, Ag 59 to 62, Sn 63 to 80, Au 81 to 86 and Tl 87 to 90. These are the relaxed atoms nearest to the defect, and any others that moved far or hold much spin, with the moments that VASP found in their spheres.

| Atom | From the defect (Å) | Offset x, y, z (Å) | Moved (Å) | Moment (μB) |
|---|---|---|---|---|
| S1 (the defect's) | 0.00 | 0.00 0.00 0.00 | 0.31 | 0.11 |
| Au86 | 2.34 | −1.19 1.23 −1.60 | 0.42 | 0.08 |
| Sn76 | 2.37 | −1.40 −1.84 0.51 | 0.20 | 0.11 |
| Cl23 | 3.35 | 3.21 −0.51 0.78 | 0.09 | 0.00 |
| Sn79 | 3.63 | 1.03 1.87 2.93 | 0.03 | 0.00 |
| Cl30 | 3.64 | −1.91 2.78 1.36 | 0.13 | 0.00 |
| Cl8 | 3.71 | 2.05 0.41 −3.06 | 0.06 | 0.00 |
| Sn65 | 3.75 | 0.06 3.56 −1.18 | 0.19 | 0.07 |
| Cl42 | 3.84 | −1.80 −3.01 −1.57 | 0.06 | 0.02 |
| Cl10 | 3.84 | 1.98 3.27 0.34 | 0.13 | 0.01 |
| Au81 | 3.87 | −0.02 −2.90 2.56 | 0.01 | 0.07 |
| Cl43 | 3.90 | −3.68 −1.15 0.62 | 0.61 | 0.03 |
| Sn73 | 4.08 | 0.21 −0.80 −3.99 | 0.06 | 0.01 |
| Sn78 | 4.09 | 2.54 −2.24 2.29 | 0.06 | 0.00 |

VASP's levels round the last filled one were these, in eV.

```
 spin component 1
 k-point     1 :       0.2300    0.2700    0.2920
  band No.  band energies     occupation
    405       1.0806      1.00000
    406       1.1341      1.00000
    407       1.2128      1.00000
    408       1.3031      1.00000
    409       1.3420      1.00000
    410       1.7171      1.00000
    411       3.7320      0.00000
    412       3.8649      0.00000
    413       3.9944      0.00000
    414       4.0225      0.00000
    415       4.0984      0.00000
    416       4.1626      0.00000
 spin component 2
 k-point     1 :       0.2300    0.2700    0.2920
  band No.  band energies     occupation
    404       1.0504      1.00000
    405       1.1025      1.00000
    406       1.1829      1.00000
    407       1.2287      1.00000
    408       1.3607      1.00000
    409       1.4222      1.00000
    410       2.0201      0.00000
    411       3.7460      0.00000
    412       3.8732      0.00000
    413       4.0171      0.00000
    414       4.0602      0.00000
    415       4.1239      0.00000
```

The mean potential at the atoms differs from the perfect cell's so that +0.006 eV is added to each, and the perfect cell's highest filled level, 1.335 eV, is taken away. The shares are from VASP's projections on the atoms.

| Spin | Band | Level (eV) | Filling | Atoms spanned | Largest shares |
|---|---|---|---|---|---|
| up | 410 | 0.39 | 1.00 | 14.2 | Au86 13%, Sn76 12%, Sn65 11% |
| up | 411 | 2.40 | 0.00 | 16.3 | Sn66 14%, Au83 11%, Sn64 9% |
| down | 409 | 0.09 | 1.00 | 9 | S1 27%, Au86 15%, Sn65 7% |
| down | 410 | 0.69 | 0.00 | 13.2 | Sn76 14%, S1 12%, Au86 11% |

E_defect − E_perfect = −1471.0966 − (−1470.9665) = −0.130 eV.

With the second sampling of k the same atoms gave this.

```
   1 F= -.14711030E+04 E0= -.14711030E+04  d E =-.427212E-13  mag=     1.0000
```

There the difference is −1471.1030 − (−1470.9708) = −0.132 eV. The error bar is √(0.002² + 0.003²), which is rounded to 0.01 eV.

Against the pure elements, with E_F = 0, E_f = −0.130 + (−5.949) − (−7.876) = 1.80 ± 0.01 eV. It becomes 1.80 + (−0.92) − (−0.24) = 1.12 eV when fixed by the rival phases.

##### Charge −1

VASP printed this energy after each step of the relaxation, in eV, and then these last iterations.

```
   1 F= -.14685227E+04 E0= -.14685227E+04  d E =-.225281E-32
   1 F= -.14690532E+04 E0= -.14690532E+04  d E =-.146905E+04
   2 F= -.14691159E+04 E0= -.14691159E+04  d E =-.146912E+04
   3 F= -.14691560E+04 E0= -.14691560E+04  d E =-.146916E+04
   4 F= -.14691684E+04 E0= -.14691684E+04  d E =-.146917E+04
   5 F= -.14691755E+04 E0= -.14691755E+04  d E =-.146918E+04
   6 F= -.14691795E+04 E0= -.14691795E+04  d E =-.146918E+04
   7 F= -.14691822E+04 E0= -.14691822E+04  d E =-.146918E+04
   8 F= -.14691848E+04 E0= -.14691848E+04  d E =-.146918E+04
   1 F= -.14691867E+04 E0= -.14691867E+04  d E =-.301337E-26
   1 F= -.14691300E+04 E0= -.14691300E+04  d E =-.901518E-31
   1 F= -.14691865E+04 E0= -.14691865E+04  d E =-.316116E-28

       N       E                     dE             d eps       ncg     rms          rms(c)
...
DAV:   8    -0.146919111806E+04    0.13287E-01   -0.52608E-02  1048   0.484E-01    0.121E+00
DAV:   9    -0.146918512191E+04    0.59961E-02   -0.56463E-02  1064   0.389E-01    0.545E-01
DAV:  10    -0.146918699167E+04   -0.18698E-02   -0.18346E-02   936   0.251E-01    0.268E-01
DAV:  11    -0.146918684425E+04    0.14742E-03   -0.37073E-03   824   0.120E-01    0.186E-01
DAV:  12    -0.146918653965E+04    0.30460E-03   -0.14586E-03   776   0.724E-02    0.110E-01
DAV:  13    -0.146918653014E+04    0.95067E-05   -0.12366E-03   776   0.620E-02
   1 F= -.14691865E+04 E0= -.14691865E+04  d E =-.316116E-28

  free  energy   TOTEN  =     -1469.18653014 eV
  energy  without entropy=    -1469.18653014  energy(sigma->0) =    -1469.18653014
```

At this charge every ion could keep its nominal one. It started from the perfect crystal's positions, slightly shaken. In 12 steps F fell by 0.66 eV, E0 ended at −1469.1865 eV, and the largest force ended at 0.042 eV/Å. Its electrons are even in number, and this run had no unpaired spins. The relaxation and the second sampling of k took 20 min of wall time on 16 CPU cores.

Its atoms are S 1, Cl 2 to 54, K 55 to 58, Ag 59 to 62, Sn 63 to 80, Au 81 to 86 and Tl 87 to 90. These are the relaxed atoms nearest to the defect, and any others that moved far.

| Atom | From the defect (Å) | Offset x, y, z (Å) | Moved (Å) |
|---|---|---|---|
| S1 (the defect's) | 0.00 | 0.00 0.00 0.00 | 0.26 |
| Au86 | 2.36 | −1.31 1.42 −1.35 | 0.23 |
| Sn76 | 2.37 | −1.42 −1.74 0.76 | 0.35 |
| Cl23 | 3.34 | 3.05 −0.48 1.28 | 0.16 |
| Cl8 | 3.53 | 2.01 0.42 −2.86 | 0.19 |
| Sn79 | 3.69 | 0.86 1.88 3.06 | 0.21 |
| Sn73 | 3.76 | 0.09 −0.79 −3.67 | 0.06 |
| Cl42 | 3.80 | −1.93 −3.01 −1.28 | 0.02 |
| Cl30 | 3.83 | −2.03 2.82 1.61 | 0.05 |
| Sn65 | 3.85 | −0.06 3.73 −0.94 | 0.16 |
| Cl43 | 3.85 | −3.68 −0.89 0.74 | 0.26 |
| Au85 | 3.89 | −2.48 −0.36 −2.97 | 0.07 |
| Cl10 | 3.90 | 1.84 3.38 0.66 | 0.11 |
| Au81 | 4.00 | −0.19 −2.87 2.78 | 0.14 |

VASP's levels round the last filled one were these, in eV.

```
 k-point     1 :       0.2300    0.2700    0.2920
  band No.  band energies     occupation
    405       1.0886      2.00000
    406       1.1703      2.00000
    407       1.2287      2.00000
    408       1.4801      2.00000
    409       1.6138      2.00000
    410       1.7962      2.00000
    411       3.7102      0.00000
    412       3.8045      0.00000
    413       4.0013      0.00000
    414       4.0249      0.00000
    415       4.1032      0.00000
    416       4.2502      0.00000
```

The mean potential at the atoms differs from the perfect cell's so that −0.013 eV is added to each, and the perfect cell's highest filled level, 1.335 eV, is taken away. The shares are from VASP's projections on the atoms.

| Band | Level (eV) | Filling | Atoms spanned | Largest shares |
|---|---|---|---|---|
| 408 | 0.13 | 1.00 | 10.5 | S1 25%, Au86 13%, Sn76 6% |
| 409 | 0.27 | 1.00 | 4.7 | S1 43%, Au86 12%, Sn79 6% |
| 410 | 0.45 | 1.00 | 15 | Au86 12%, S1 12%, Sn76 11% |
| 411 | 2.36 | 0.00 | 13.6 | Sn66 16%, Au83 13%, Sn64 10% |

VASP's potentials at the atoms were these, in eV.

```
       1 -91.1379       2 -96.3313       3 -96.5702       4 -96.3607       5 -96.4772
       6 -96.7355       7 -96.8742       8 -96.2260       9 -96.3178      10 -96.4511
      11 -96.6528      12 -96.6361      13 -96.6656      14 -96.3317      15 -96.5428
      16 -96.4206      17 -96.3853      18 -96.7560      19 -96.6101      20 -96.2128
      21 -96.5669      22 -96.3992      23 -96.2199      24 -96.5115      25 -96.4990
      26 -96.5546      27 -96.6219      28 -96.9174      29 -96.3366      30 -96.6668
      31 -96.4005      32 -96.5824      33 -96.5142      34 -96.7058      35 -96.4855
      36 -96.5284      37 -96.6442      38 -96.6002      39 -96.5215      40 -96.5803
      41 -96.2980      42 -96.2536      43 -96.1259      44 -96.4706      45 -96.7672
      46 -96.4410      47 -96.6107      48 -96.2823      49 -96.3120      50 -96.4112
      51 -96.2467      52 -96.5511      53 -96.5639      54 -96.8979      55 -14.2610
      56 -14.2644      57 -14.3021      58 -14.1893      59 -80.0673      60 -79.9956
      61 -80.1422      62 -80.0189      63-110.4531      64-110.7327      65-110.3509
      66-110.8927      67-110.5240      68-110.4797      69-110.5476      70-110.3381
      71-110.6714      72-110.5156      73-110.4506      74-110.6243      75-110.7091
      76-109.9517      77-110.6023      78-110.4159      79-110.2817      80-110.6031
      81 -76.5396      82 -76.7382      83 -76.2915      84 -76.7010      85 -76.3895
      86 -76.3174      87 -92.2366      88 -92.5258      89 -92.2944      90 -92.5416
```

The point-charge model gives +0.144 eV for the images. Beyond 6.66 Å the 48 far atoms' potentials differ from the model's by −0.010 V, with a scatter of 0.043 V. So E_corr = 0.144 − (−1)(−0.010) = +0.134 eV.

E_defect − E_perfect = −1469.1865 − (−1470.9665) = 1.780 eV.

With the second sampling of k the same atoms gave this.

```
   1 F= -.14691813E+04 E0= -.14691813E+04  d E =-.285956E-24
```

There the difference is −1469.1813 − (−1470.9708) = 1.790 eV. The error bar is √(0.010² + 0.043² + 0.002²), which is rounded to 0.05 eV.

Against the pure elements, with E_F = 0, E_f = 1.780 + (0.134) + (−5.949) − (−7.876) + (−1)(1.057) = 2.78 ± 0.05 eV. It becomes 2.78 + (−0.92) − (−0.24) = 2.11 eV when fixed by the rival phases.

##### Its transition levels

Its lowest states cross where E_F = (1.80 − (0.82))/1 = 0.98 eV, from +1 to 0 and E_F = (2.78 − (1.80))/1 = 0.99 eV, from 0 to −1.

#### The Sr-on-Ag substitute, on site Ag2

##### Charge +1

VASP printed this energy after each step of the relaxation, in eV, and then these last iterations.

```
   1 F= -.14719451E+04 E0= -.14719451E+04  d E =-.189968E-35
   1 F= -.14727019E+04 E0= -.14727019E+04  d E =-.147270E+04
   2 F= -.14728293E+04 E0= -.14728293E+04  d E =-.147283E+04
   3 F= -.14728634E+04 E0= -.14728634E+04  d E =-.147286E+04
   4 F= -.14728761E+04 E0= -.14728761E+04  d E =-.147288E+04
   5 F= -.14728838E+04 E0= -.14728838E+04  d E =-.147288E+04
   6 F= -.14728916E+04 E0= -.14728916E+04  d E =-.147289E+04
   7 F= -.14728958E+04 E0= -.14728958E+04  d E =-.147290E+04
   8 F= -.14728997E+04 E0= -.14728997E+04  d E =-.147290E+04
   9 F= -.14729008E+04 E0= -.14729008E+04  d E =-.147290E+04
   1 F= -.14729041E+04 E0= -.14729041E+04  d E =-.572239E-38
   1 F= -.14728949E+04 E0= -.14728949E+04  d E =-.149415E-33
   1 F= -.14729100E+04 E0= -.14729100E+04  d E =-.390244E-37

       N       E                     dE             d eps       ncg     rms          rms(c)
...
DAV:   6    -0.147291609608E+04    0.57393E-01   -0.15478E-01  1104   0.725E-01    0.156E+00
DAV:   7    -0.147291253926E+04    0.35568E-02   -0.10935E-01   912   0.464E-01    0.666E-01
DAV:   8    -0.147291008729E+04    0.24520E-02   -0.88315E-03  1016   0.218E-01    0.434E-01
DAV:   9    -0.147291003060E+04    0.56688E-04   -0.11540E-02   944   0.170E-01    0.203E-01
DAV:  10    -0.147291007703E+04   -0.46428E-04   -0.19054E-03   784   0.802E-02    0.128E-01
DAV:  11    -0.147291002864E+04    0.48391E-04   -0.29050E-04   480   0.406E-02
   1 F= -.14729100E+04 E0= -.14729100E+04  d E =-.390244E-37

  free  energy   TOTEN  =     -1472.91002864 eV
  energy  without entropy=    -1472.91002864  energy(sigma->0) =    -1472.91002864
```

At this charge every ion could keep its nominal one. It started from the perfect crystal's positions, slightly shaken. In 13 steps F fell by 0.96 eV, E0 ended at −1472.9100 eV, and the largest force ended at 0.074 eV/Å. Its electrons are even in number, and this run had no unpaired spins. The relaxation and the second sampling of k took 32 min of wall time on 16 CPU cores.

Its atoms are Cl 1 to 54, K 55 to 58, Sr 59, Ag 60 to 62, Sn 63 to 80, Au 81 to 86 and Tl 87 to 90. These are the relaxed atoms nearest to the defect, and any others that moved far.

| Atom | From the defect (Å) | Offset x, y, z (Å) | Moved (Å) |
|---|---|---|---|
| Sr59 (the defect's) | 0.00 | 0.00 0.00 0.00 | 0.22 |
| Cl23 | 2.88 | −0.23 −2.86 0.25 | 0.45 |
| Cl31 | 2.90 | 1.66 1.74 1.62 | 0.20 |
| Cl1 | 2.92 | 1.91 −0.13 −2.21 | 0.13 |
| Cl20 | 2.94 | −0.96 1.82 −2.11 | 0.29 |
| Cl52 | 3.03 | −2.93 −0.77 −0.18 | 0.27 |
| Cl54 | 3.06 | −1.26 0.17 2.78 | 0.14 |
| Cl30 | 3.51 | 3.12 −1.43 0.73 | 0.33 |
| Cl36 | 3.95 | −1.38 −1.71 −3.29 | 0.03 |
| Sn70 | 4.22 | −2.53 −3.27 −0.85 | 0.19 |
| Cl48 | 4.28 | −1.74 3.86 0.62 | 0.37 |
| Ag62 | 4.43 | −3.34 −1.46 2.53 | 0.20 |
| Sn72 | 4.44 | 4.31 −0.17 −1.05 | 0.08 |
| Tl89 | 4.47 | 1.99 −3.55 −1.84 | 0.16 |
| Cl21 | 6.71 | 0.16 −6.67 0.70 | 0.51 |

VASP's levels round the last filled one were these, in eV.

```
 k-point     1 :       0.2300    0.2700    0.2920
  band No.  band energies     occupation
    404       1.0066      2.00000
    405       1.0298      2.00000
    406       1.0787      2.00000
    407       1.1194      2.00000
    408       1.3108      2.00000
    409       1.3640      2.00000
    410       3.7657      0.00000
    411       3.8135      0.00000
    412       3.9565      0.00000
    413       3.9810      0.00000
    414       4.1241      0.00000
    415       4.1867      0.00000
```

The mean potential at the atoms differs from the perfect cell's so that −0.021 eV is added to each, and the perfect cell's highest filled level, 1.335 eV, is taken away. The shares are from VASP's projections on the atoms.

| Band | Level (eV) | Filling | Atoms spanned | Largest shares |
|---|---|---|---|---|
| 409 | 0.01 | 1.00 | 36.1 | Au81 6%, Au86 6%, Au83 5% |
| 410 | 2.41 | 0.00 | 30.3 | Sn77 8%, Au84 7%, Sn75 7% |

VASP's potentials at the atoms were these, in eV.

```
       1 -96.3623       2 -96.6455       3 -96.3468       4 -96.5115       5 -96.6588
       6 -96.7540       7 -96.3181       8 -96.3844       9 -96.5122      10 -96.5058
      11 -96.5079      12 -96.5426      13 -96.1834      14 -96.4589      15 -96.3393
      16 -96.4436      17 -96.7028      18 -96.6930      19 -96.3232      20 -96.6697
      21 -96.2508      22 -96.3628      23 -96.4656      24 -96.4470      25 -96.6094
      26 -96.5134      27 -96.8603      28 -96.4229      29 -96.6406      30 -96.5091
      31 -96.5967      32 -96.5737      33 -96.7543      34 -96.3347      35 -96.4025
      36 -96.5692      37 -96.5637      38 -96.5330      39 -96.5803      40 -96.2951
      41 -96.4498      42 -96.3740      43 -96.4206      44 -96.6652      45 -96.6954
      46 -96.3217      47 -96.6087      48 -96.3906      49 -96.2748      50 -96.4388
      51 -96.3795      52 -96.7218      53 -96.5756      54 -97.0228      55 -14.1813
      56 -14.0545      57 -14.1789      58 -14.0980      59 -43.3386      60 -80.0641
      61 -79.9525      62 -80.0931      63-110.4889      64-110.5713      65-110.4718
      66-110.7227      67-110.4408      68-110.5369      69-110.4404      70-110.3988
      71-110.5151      72-110.5516      73-110.5585      74-110.4918      75-110.7534
      76-110.4245      77-110.5860      78-110.5611      79-110.2493      80-110.6261
      81 -76.6825      82 -76.5780      83 -76.1755      84 -76.6676      85 -76.6253
      86 -76.1701      87 -92.1826      88 -92.4586      89 -92.1713      90 -92.4167
```

The point-charge model gives +0.144 eV for the images. Beyond 6.66 Å the 46 far atoms' potentials differ from the model's by −0.001 V, with a scatter of 0.041 V. So E_corr = 0.144 − (+1)(−0.001) = +0.145 eV.

E_defect − E_perfect = −1472.9100 − (−1470.9665) = −1.944 eV.

With the second sampling of k the same atoms gave this.

```
   1 F= -.14729168E+04 E0= -.14729168E+04  d E =-.145163E-29
```

There the difference is −1472.9168 − (−1470.9708) = −1.946 eV. The error bar is √(0.002² + 0.041² + 0.003²), which is rounded to 0.04 eV.

Against the pure elements, with E_F = 0, E_f = −1.944 + (0.145) + (−21.045) − (−14.832) + (+1)(1.057) = −6.96 ± 0.04 eV. It becomes −6.96 + (−0.06) − (−6.48) = −0.53 eV when fixed by the rival phases.

##### Charge 0

VASP printed this energy after each step of the relaxation, in eV, and then these last iterations.

```
   1 F= -.14688708E+04 E0= -.14688682E+04  d E =-.512967E-02  mag=     1.0011
   1 F= -.14691286E+04 E0= -.14691246E+04  d E =-.146913E+04  mag=     0.5862
   2 F= -.14692219E+04 E0= -.14692213E+04  d E =-.146922E+04  mag=     0.9982
   3 F= -.14692820E+04 E0= -.14692820E+04  d E =-.146928E+04  mag=     1.0011
   4 F= -.14693060E+04 E0= -.14693060E+04  d E =-.146931E+04  mag=     1.0133
   5 F= -.14693464E+04 E0= -.14693464E+04  d E =-.146935E+04  mag=     0.9800
   6 F= -.14693694E+04 E0= -.14693694E+04  d E =-.146937E+04  mag=     1.0045
   7 F= -.14693898E+04 E0= -.14693898E+04  d E =-.146939E+04  mag=     1.0051
   8 F= -.14694089E+04 E0= -.14694089E+04  d E =-.146941E+04  mag=     0.9916
   9 F= -.14694221E+04 E0= -.14694221E+04  d E =-.146942E+04  mag=     0.9951
  10 F= -.14694333E+04 E0= -.14694333E+04  d E =-.146943E+04  mag=     0.9995
  11 F= -.14694439E+04 E0= -.14694439E+04  d E =-.146944E+04  mag=     1.0027
  12 F= -.14694579E+04 E0= -.14694579E+04  d E =-.146946E+04  mag=     1.0034
  13 F= -.14694656E+04 E0= -.14694656E+04  d E =-.146947E+04  mag=     0.9980
  14 F= -.14694791E+04 E0= -.14694791E+04  d E =-.146948E+04  mag=     0.9962
  15 F= -.14694940E+04 E0= -.14694940E+04  d E =-.146949E+04  mag=     1.0024
  16 F= -.14695134E+04 E0= -.14695134E+04  d E =-.146951E+04  mag=     1.0003
  17 F= -.14695253E+04 E0= -.14695253E+04  d E =-.146953E+04  mag=     1.0003
  18 F= -.14695263E+04 E0= -.14695263E+04  d E =-.146953E+04  mag=     1.0010
  19 F= -.14695334E+04 E0= -.14695334E+04  d E =-.146953E+04  mag=     0.9999
  20 F= -.14695388E+04 E0= -.14695388E+04  d E =-.146954E+04  mag=     1.0000
  21 F= -.14695421E+04 E0= -.14695421E+04  d E =-.146954E+04  mag=     0.9992
  22 F= -.14695460E+04 E0= -.14695460E+04  d E =-.146955E+04  mag=     1.0004
  23 F= -.14695465E+04 E0= -.14695465E+04  d E =-.146955E+04  mag=     0.9996
   1 F= -.14695487E+04 E0= -.14695487E+04  d E =-.819746E-25  mag=     1.0000
   1 F= -.14694450E+04 E0= -.14694450E+04  d E =-.342494E-25  mag=     1.0000
   1 F= -.14695504E+04 E0= -.14695504E+04  d E =-.738513E-20  mag=     1.0000

       N       E                     dE             d eps       ncg     rms          rms(c)
...
DAV:  10    -0.146955455346E+04    0.50485E-02   -0.19308E-02  2360   0.374E-01    0.335E-01
DAV:  11    -0.146955300118E+04    0.15523E-02   -0.13588E-02  2104   0.232E-01    0.376E-01
DAV:  12    -0.146955111762E+04    0.18836E-02   -0.67464E-03  1880   0.167E-01    0.137E-01
DAV:  13    -0.146955050818E+04    0.60944E-03   -0.27853E-03  1656   0.139E-01    0.151E-01
DAV:  14    -0.146955039274E+04    0.11544E-03   -0.19825E-03  1752   0.824E-02    0.111E-01
DAV:  15    -0.146955039913E+04   -0.63845E-05   -0.72875E-04  1432   0.422E-02
   1 F= -.14695504E+04 E0= -.14695504E+04  d E =-.738513E-20  mag=     1.0000

  free  energy   TOTEN  =     -1469.55039913 eV
  energy  without entropy=    -1469.55039913  energy(sigma->0) =    -1469.55039913
```

It has 1 electron more than the nominal charges would give. It started from PET-MAD's structure, with the bonds round one or two ions bent to hold the extra charge, slightly shaken. In 27 steps F fell by 0.68 eV, E0 ended at −1469.5504 eV, and the largest force ended at 0.062 eV/Å. The cell's moment is 1.00 μB. The relaxation and the second sampling of k took 104 min of wall time on 16 CPU cores.

Its atoms are Cl 1 to 54, K 55 to 58, Sr 59, Ag 60 to 62, Sn 63 to 80, Au 81 to 86 and Tl 87 to 90. These are the relaxed atoms nearest to the defect, and any others that moved far or hold much spin, with the moments that VASP found in their spheres.

| Atom | From the defect (Å) | Offset x, y, z (Å) | Moved (Å) | Moment (μB) |
|---|---|---|---|---|
| Sr59 (the defect's) | 0.00 | 0.00 0.00 0.00 | 0.36 | 0.00 |
| Cl31 | 2.88 | 1.97 1.39 1.57 | 0.33 | 0.00 |
| Cl1 | 2.93 | 1.89 −0.50 −2.18 | 0.19 | 0.01 |
| Cl23 | 2.93 | −0.13 −2.91 0.27 | 0.21 | 0.00 |
| Cl20 | 2.99 | −0.91 1.53 −2.40 | 0.53 | 0.00 |
| Cl52 | 3.02 | −2.85 −0.96 −0.26 | 0.31 | 0.00 |
| Cl54 | 3.07 | −1.20 −0.23 2.81 | 0.26 | 0.00 |
| Cl48 | 3.12 | −1.61 2.56 0.77 | 1.39 | 0.00 |
| Cl30 | 3.89 | 3.36 −1.81 0.75 | 0.15 | 0.01 |
| Sn78 | 4.08 | −2.83 2.60 −1.35 | 0.26 | 0.00 |
| Cl36 | 4.16 | −1.33 −2.00 −3.39 | 0.06 | 0.00 |
| Sn70 | 4.31 | −2.33 −3.50 −0.91 | 0.15 | 0.00 |
| Ag62 | 4.54 | −3.41 −1.71 2.45 | 0.35 | 0.00 |
| Sn72 | 4.57 | 4.40 −0.48 −1.12 | 0.05 | 0.05 |
| Sn77 | 4.97 | 3.58 3.29 1.01 | 0.42 | 0.10 |
| Sn67 | 5.14 | 2.84 3.08 −2.97 | 0.58 | 0.07 |
| Au84 | 5.46 | 4.84 2.25 −1.16 | 0.16 | 0.13 |
| Cl22 | 5.67 | −2.18 4.84 −1.98 | 0.94 | 0.00 |
| Cl15 | 6.06 | 1.08 4.63 −3.76 | 0.52 | 0.04 |
| Cl45 | 6.45 | 3.67 3.91 3.59 | 0.40 | 0.06 |
| Cl21 | 6.81 | −0.04 −6.79 0.54 | 0.34 | 0.01 |
| Cl17 | 7.57 | 4.64 4.74 −3.64 | 0.40 | 0.00 |
| Cl44 | 8.00 | −5.01 4.72 −4.07 | 0.35 | 0.00 |
| Cl47 | 9.15 | 1.31 −8.81 −2.10 | 0.36 | 0.04 |

VASP's levels round the last filled one were these, in eV.

```
 spin component 1
 k-point     1 :       0.2300    0.2700    0.2920
  band No.  band energies     occupation
    405       1.0476      1.00000
    406       1.0888      1.00000
    407       1.1983      1.00000
    408       1.2888      1.00000
    409       1.3808      1.00000
    410       3.1014      1.00000
    411       3.7382      0.00000
    412       3.8206      0.00000
    413       3.8959      0.00000
    414       4.0587      0.00000
    415       4.1520      0.00000
    416       4.4898      0.00000
 spin component 2
 k-point     1 :       0.2300    0.2700    0.2920
  band No.  band energies     occupation
    404       1.0288      1.00000
    405       1.0676      1.00000
    406       1.1104      1.00000
    407       1.2248      1.00000
    408       1.3040      1.00000
    409       1.4544      1.00000
    410       3.4016      0.00000
    411       3.7509      0.00000
    412       3.8353      0.00000
    413       3.9047      0.00000
    414       4.0685      0.00000
    415       4.1551      0.00000
```

The mean potential at the atoms differs from the perfect cell's so that −0.046 eV is added to each, and the perfect cell's highest filled level, 1.335 eV, is taken away. The shares are from VASP's projections on the atoms.

| Spin | Band | Level (eV) | Filling | Atoms spanned | Largest shares |
|---|---|---|---|---|---|
| up | 410 | 1.72 | 1.00 | 11.1 | Au84 18%, Sn77 14%, Sn69 11% |
| up | 411 | 2.36 | 0.00 | 26.2 | Sn66 9%, Au83 8%, Sn68 6% |
| down | 409 | 0.07 | 1.00 | 17.3 | Au84 17%, Sn67 8%, Sn72 7% |
| down | 410 | 2.02 | 0.00 | 12 | Au84 17%, Sn77 13%, Sn69 11% |

E_defect − E_perfect = −1469.5504 − (−1470.9665) = 1.416 eV.

With the second sampling of k the same atoms gave this.

```
   1 F= -.14695508E+04 E0= -.14695508E+04  d E =-.244477E-20  mag=     1.0000
```

There the difference is −1469.5508 − (−1470.9708) = 1.420 eV. The error bar is √(0.004² + 0.003²), which is rounded to 0.01 eV.

Against the pure elements, with E_F = 0, E_f = 1.416 + (−21.045) − (−14.832) = −4.80 ± 0.01 eV. It becomes −4.80 + (−0.06) − (−6.48) = 1.62 eV when fixed by the rival phases.

##### Charge −1

VASP printed this energy after each step of the relaxation, in eV, and then these last iterations.

```
   1 F= -.14660785E+04 E0= -.14660785E+04  d E =-.231479E-11
   1 F= -.14663471E+04 E0= -.14663471E+04  d E =-.146635E+04
   2 F= -.14664025E+04 E0= -.14664025E+04  d E =-.146640E+04
   3 F= -.14664375E+04 E0= -.14664375E+04  d E =-.146644E+04
   4 F= -.14664677E+04 E0= -.14664677E+04  d E =-.146647E+04
   5 F= -.14664814E+04 E0= -.14664814E+04  d E =-.146648E+04
   6 F= -.14664914E+04 E0= -.14664914E+04  d E =-.146649E+04
   7 F= -.14664982E+04 E0= -.14664982E+04  d E =-.146650E+04
   8 F= -.14665081E+04 E0= -.14665081E+04  d E =-.146651E+04
   9 F= -.14665158E+04 E0= -.14665158E+04  d E =-.146652E+04
  10 F= -.14665199E+04 E0= -.14665199E+04  d E =-.146652E+04
  11 F= -.14664957E+04 E0= -.14664957E+04  d E =-.146650E+04
  12 F= -.14665301E+04 E0= -.14665301E+04  d E =-.146653E+04
  13 F= -.14665288E+04 E0= -.14665288E+04  d E =-.146653E+04
  14 F= -.14665401E+04 E0= -.14665401E+04  d E =-.146654E+04
  15 F= -.14665444E+04 E0= -.14665444E+04  d E =-.146654E+04
  16 F= -.14665495E+04 E0= -.14665495E+04  d E =-.146655E+04
  17 F= -.14665475E+04 E0= -.14665475E+04  d E =-.146655E+04
  18 F= -.14665531E+04 E0= -.14665531E+04  d E =-.146655E+04
  19 F= -.14665572E+04 E0= -.14665572E+04  d E =-.146656E+04
  20 F= -.14665349E+04 E0= -.14665349E+04  d E =-.146653E+04
  21 F= -.14665628E+04 E0= -.14665628E+04  d E =-.146656E+04
  22 F= -.14665678E+04 E0= -.14665678E+04  d E =-.146657E+04
  23 F= -.14665743E+04 E0= -.14665743E+04  d E =-.146657E+04
  24 F= -.14665655E+04 E0= -.14665655E+04  d E =-.146657E+04
  25 F= -.14665779E+04 E0= -.14665779E+04  d E =-.146658E+04
  26 F= -.14665684E+04 E0= -.14665684E+04  d E =-.146657E+04
  27 F= -.14665827E+04 E0= -.14665827E+04  d E =-.146658E+04
   1 F= -.14665844E+04 E0= -.14665844E+04  d E =-.487284E-45
   1 F= -.14665230E+04 E0= -.14665230E+04  d E =-.880444E-33
   1 F= -.14665852E+04 E0= -.14665852E+04  d E =-.883946E-49

       N       E                     dE             d eps       ncg     rms          rms(c)
...
DAV:   8    -0.146659045435E+04    0.57315E-02   -0.60349E-02   912   0.515E-01    0.132E+00
DAV:   9    -0.146658296365E+04    0.74907E-02   -0.56659E-02   872   0.390E-01    0.516E-01
DAV:  10    -0.146658623610E+04   -0.32725E-02   -0.37514E-02  1048   0.299E-01    0.389E-01
DAV:  11    -0.146658523702E+04    0.99908E-03   -0.41215E-03   904   0.130E-01    0.234E-01
DAV:  12    -0.146658532698E+04   -0.89965E-04   -0.72847E-03   808   0.109E-01    0.167E-01
DAV:  13    -0.146658524407E+04    0.82913E-04   -0.83528E-04   736   0.729E-02
   1 F= -.14665852E+04 E0= -.14665852E+04  d E =-.883946E-49

  free  energy   TOTEN  =     -1466.58524407 eV
  energy  without entropy=    -1466.58524407  energy(sigma->0) =    -1466.58524407
```

It has 2 electrons more than the nominal charges would give. It started from the neutral state's atoms. In 31 steps F fell by 0.51 eV, E0 ended at −1466.5852 eV, and the largest force ended at 0.035 eV/Å. Its electrons are even in number, and this run had no unpaired spins. The relaxation and the second sampling of k took 75 min of wall time on 16 CPU cores.

Its atoms are Cl 1 to 54, K 55 to 58, Sr 59, Ag 60 to 62, Sn 63 to 80, Au 81 to 86 and Tl 87 to 90. These are the relaxed atoms nearest to the defect, and any others that moved far.

| Atom | From the defect (Å) | Offset x, y, z (Å) | Moved (Å) |
|---|---|---|---|
| Sr59 (the defect's) | 0.00 | 0.00 0.00 0.00 | 0.24 |
| Cl31 | 2.89 | 1.88 1.71 1.38 | 0.53 |
| Cl1 | 2.92 | 1.66 −0.56 −2.33 | 0.24 |
| Cl23 | 2.92 | −0.21 −2.89 0.37 | 0.31 |
| Cl20 | 3.04 | −1.10 1.53 −2.39 | 0.50 |
| Cl54 | 3.06 | −1.26 −0.10 2.79 | 0.25 |
| Cl52 | 3.06 | −2.91 −0.93 −0.23 | 0.41 |
| Cl48 | 3.21 | −1.70 2.61 0.78 | 1.43 |
| Cl30 | 3.30 | 2.81 −1.53 0.81 | 0.56 |
| Sn78 | 4.19 | −2.98 2.65 −1.30 | 0.30 |
| Sn72 | 4.32 | 4.13 −0.50 −1.17 | 0.10 |
| Cl36 | 4.33 | −1.53 −2.13 −3.45 | 0.25 |
| Sn70 | 4.45 | −2.42 −3.68 −0.61 | 0.36 |
| Ag62 | 4.58 | −3.62 −1.38 2.46 | 0.48 |
| Tl89 | 4.71 | 1.65 −3.94 −1.99 | 0.35 |
| Sn67 | 4.87 | 2.20 3.20 −2.93 | 1.03 |
| Cl53 | 5.09 | 0.60 −2.89 4.14 | 0.30 |
| Sn77 | 5.14 | 3.68 3.47 0.92 | 0.67 |
| K56 | 5.24 | 0.43 −0.24 −5.22 | 0.33 |
| Au84 | 5.25 | 4.49 2.32 −1.42 | 0.41 |
| Cl24 | 5.42 | −3.37 −3.83 1.82 | 0.32 |
| Cl22 | 5.73 | −2.31 4.87 −1.93 | 0.98 |
| Cl29 | 5.88 | 4.62 −2.77 −2.35 | 0.33 |
| Cl32 | 5.96 | 5.43 1.21 2.13 | 0.35 |

VASP's levels round the last filled one were these, in eV.

```
 k-point     1 :       0.2300    0.2700    0.2920
  band No.  band energies     occupation
    405       1.1673      2.00000
    406       1.1776      2.00000
    407       1.2636      2.00000
    408       1.2797      2.00000
    409       1.4852      2.00000
    410       2.5755      2.00000
    411       3.7097      0.00000
    412       3.7472      0.00000
    413       3.8444      0.00000
    414       3.9869      0.00000
    415       4.1258      0.00000
    416       4.4413      0.00000
```

The mean potential at the atoms differs from the perfect cell's so that −0.072 eV is added to each, and the perfect cell's highest filled level, 1.335 eV, is taken away. The shares are from VASP's projections on the atoms.

| Band | Level (eV) | Filling | Atoms spanned | Largest shares |
|---|---|---|---|---|
| 410 | 1.17 | 1.00 | 10.8 | Au84 20%, Sn77 12%, Sn69 10% |
| 411 | 2.30 | 0.00 | 27 | Au83 9%, Sn66 8%, Au82 6% |

VASP's potentials at the atoms were these, in eV.

```
       1 -96.1839       2 -96.6583       3 -96.3494       4 -96.5206       5 -96.8945
       6 -96.7230       7 -96.4106       8 -96.5084       9 -96.7656      10 -96.5023
      11 -96.4705      12 -96.4747      13 -96.2556      14 -95.9388      15 -95.7946
      16 -96.5480      17 -96.2844      18 -96.7503      19 -96.5490      20 -96.8330
      21 -96.1636      22 -96.6495      23 -96.4635      24 -96.5804      25 -96.4734
      26 -96.5664      27 -96.7121      28 -96.3912      29 -96.1148      30 -96.1200
      31 -96.0904      32 -96.6311      33 -96.7735      34 -96.4498      35 -96.4464
      36 -96.4491      37 -96.6121      38 -96.6101      39 -96.5318      40 -96.4071
      41 -96.5767      42 -96.5300      43 -96.0243      44 -96.8619      45 -95.7777
      46 -96.3772      47 -95.8772      48 -96.7478      49 -95.8174      50 -96.4917
      51 -96.4859      52 -96.4448      53 -96.6922      54 -97.0753      55 -14.2182
      56 -14.0522      57 -14.4825      58 -14.1240      59 -43.1944      60 -80.1615
      61 -80.0035      62 -80.1123      63-110.5051      64-110.7180      65-110.6432
      66-110.7357      67-109.7802      68-110.6674      69-109.8289      70-110.4282
      71-110.5485      72-110.0655      73-110.6270      74-110.5082      75-110.7978
      76-110.6178      77-109.8698      78-110.7946      79-110.2638      80-110.7313
      81 -76.8641      82 -76.5718      83 -76.1268      84 -75.6216      85 -76.6558
      86 -76.2069      87 -92.1272      88 -92.4602      89 -92.3245      90 -92.3783
```

The point-charge model gives +0.144 eV for the images. Beyond 6.66 Å the 45 far atoms' potentials differ from the model's by −0.096 V, with a scatter of 0.192 V. So E_corr = 0.144 − (−1)(−0.096) = +0.048 eV.

E_defect − E_perfect = −1466.5852 − (−1470.9665) = 4.381 eV.

With the second sampling of k the same atoms gave this.

```
   1 F= -.14665958E+04 E0= -.14665958E+04  d E =-.342164E-14
```

There the difference is −1466.5958 − (−1470.9708) = 4.375 eV. The error bar is √(0.006² + 0.192² + 0.003²), which is rounded to 0.19 eV.

Against the pure elements, with E_F = 0, E_f = 4.381 + (0.048) + (−21.045) − (−14.832) + (−1)(1.057) = −2.84 ± 0.19 eV. It becomes −2.84 + (−0.06) − (−6.48) = 3.58 eV when fixed by the rival phases.

##### Charge −1, another start, with two parallel spins

VASP printed this energy after each step of the relaxation, in eV, and then these last iterations.

```
   1 F= -.14657883E+04 E0= -.14657878E+04  d E =-.915600E-03  mag=     2.0000
   1 F= -.14659132E+04 E0= -.14659129E+04  d E =-.146591E+04  mag=     2.0000
   2 F= -.14659633E+04 E0= -.14659633E+04  d E =-.146596E+04  mag=     2.0000
   3 F= -.14659250E+04 E0= -.14659250E+04  d E =-.146592E+04  mag=     2.0000
   4 F= -.14659987E+04 E0= -.14659987E+04  d E =-.146600E+04  mag=     2.0000
   5 F= -.14660041E+04 E0= -.14660041E+04  d E =-.146600E+04  mag=     2.0000
   6 F= -.14660108E+04 E0= -.14660108E+04  d E =-.146601E+04  mag=     2.0000
   7 F= -.14659954E+04 E0= -.14659954E+04  d E =-.146600E+04  mag=     2.0000
   8 F= -.14660365E+04 E0= -.14660365E+04  d E =-.146604E+04  mag=     2.0000
   9 F= -.14660641E+04 E0= -.14660641E+04  d E =-.146606E+04  mag=     2.0000
  10 F= -.14658760E+04 E0= -.14658760E+04  d E =-.146588E+04  mag=     2.0000
  11 F= -.14661063E+04 E0= -.14661063E+04  d E =-.146611E+04  mag=     2.0000
  12 F= -.14661163E+04 E0= -.14661163E+04  d E =-.146612E+04  mag=     2.0000
  13 F= -.14661285E+04 E0= -.14661285E+04  d E =-.146613E+04  mag=     2.0000
  14 F= -.14661349E+04 E0= -.14661349E+04  d E =-.146613E+04  mag=     2.0000
  15 F= -.14661403E+04 E0= -.14661403E+04  d E =-.146614E+04  mag=     2.0000
  16 F= -.14661465E+04 E0= -.14661465E+04  d E =-.146615E+04  mag=     2.0000
  17 F= -.14661512E+04 E0= -.14661512E+04  d E =-.146615E+04  mag=     2.0000
  18 F= -.14661557E+04 E0= -.14661557E+04  d E =-.146616E+04  mag=     2.0000
  19 F= -.14661598E+04 E0= -.14661598E+04  d E =-.146616E+04  mag=     2.0000
  20 F= -.14661574E+04 E0= -.14661574E+04  d E =-.146616E+04  mag=     2.0000
  21 F= -.14661640E+04 E0= -.14661640E+04  d E =-.146616E+04  mag=     2.0000
  22 F= -.14661619E+04 E0= -.14661619E+04  d E =-.146616E+04  mag=     2.0000
   1 F= -.14661588E+04 E0= -.14661588E+04  d E =-.792144E-13  mag=     2.0000

       N       E                     dE             d eps       ncg     rms          rms(c)
...
DAV:   4    -0.146616629643E+04   -0.31064E-01   -0.63386E-01  2272   0.122E+00    0.208E+00
DAV:   5    -0.146616887029E+04   -0.25739E-02   -0.48815E-02  1968   0.374E-01    0.111E+00
DAV:   6    -0.146616054083E+04    0.83295E-02   -0.16074E-02  1720   0.271E-01    0.584E-01
DAV:   7    -0.146615932919E+04    0.12116E-02   -0.15691E-02  1712   0.180E-01    0.247E-01
DAV:   8    -0.146615895188E+04    0.37731E-03   -0.19603E-03  1816   0.930E-02    0.195E-01
DAV:   9    -0.146615881528E+04    0.13660E-03   -0.15434E-03  1544   0.632E-02
   1 F= -.14661588E+04 E0= -.14661588E+04  d E =-.792144E-13  mag=     2.0000

  free  energy   TOTEN  =     -1466.15881528 eV
  energy  without entropy=    -1466.15881528  energy(sigma->0) =    -1466.15881528
```

It has 2 electrons more than the nominal charges would give. It started from the neutral state's atoms. In 24 steps F fell by 0.37 eV, E0 ended at −1466.1588 eV, and the largest force ended at 0.039 eV/Å. The cell's moment was held at 2.00 μB. The relaxation and the second sampling of k took 76 min of wall time on 16 CPU cores.

Its atoms are Cl 1 to 54, K 55 to 58, Sr 59, Ag 60 to 62, Sn 63 to 80, Au 81 to 86 and Tl 87 to 90. These are the relaxed atoms nearest to the defect, and any others that moved far or hold much spin, with the moments that VASP found in their spheres.

| Atom | From the defect (Å) | Offset x, y, z (Å) | Moved (Å) | Moment (μB) |
|---|---|---|---|---|
| Sr59 (the defect's) | 0.00 | 0.00 0.00 0.00 | 0.40 | 0.00 |
| Cl31 | 2.88 | 2.04 1.27 1.60 | 0.39 | 0.00 |
| Cl20 | 2.90 | −0.39 1.52 −2.44 | 0.81 | 0.07 |
| Cl23 | 2.95 | −0.08 −2.92 0.41 | 0.15 | 0.00 |
| Cl1 | 2.97 | 1.98 −0.81 −2.06 | 0.22 | 0.01 |
| Cl48 | 3.02 | −1.73 2.39 0.62 | 1.43 | 0.00 |
| Cl52 | 3.02 | −2.81 −1.08 −0.22 | 0.37 | 0.00 |
| Cl54 | 3.11 | −1.19 −0.26 2.86 | 0.18 | 0.00 |
| Sn78 | 4.09 | −2.75 2.49 −1.71 | 0.48 | 0.14 |
| Cl30 | 4.11 | 3.50 −1.94 0.93 | 0.14 | 0.01 |
| Cl36 | 4.13 | −1.29 −2.16 −3.27 | 0.10 | 0.00 |
| Sn70 | 4.35 | −2.26 −3.64 −0.73 | 0.14 | 0.00 |
| Ag62 | 4.55 | −3.43 −1.70 2.47 | 0.42 | 0.00 |
| Sn72 | 4.59 | 4.43 −0.68 −1.00 | 0.09 | 0.06 |
| Sn67 | 4.93 | 2.75 2.94 −2.84 | 0.67 | 0.07 |
| Sn77 | 4.95 | 3.65 3.17 1.06 | 0.44 | 0.11 |
| Au84 | 5.35 | 4.81 2.04 −1.12 | 0.15 | 0.13 |
| Cl22 | 5.70 | −2.18 4.90 −1.93 | 0.96 | 0.02 |
| Au81 | 5.85 | −5.33 2.20 −0.96 | 0.18 | 0.13 |
| Cl15 | 5.98 | 1.10 4.59 −3.67 | 0.55 | 0.04 |
| Cl45 | 6.40 | 3.66 3.77 3.66 | 0.37 | 0.06 |
| Cl21 | 6.56 | −0.30 −6.53 0.47 | 0.41 | 0.01 |
| Cl17 | 7.39 | 4.61 4.57 −3.52 | 0.45 | 0.00 |
| Cl42 | 7.72 | 3.32 −5.93 −3.65 | 0.37 | 0.03 |
| Cl47 | 9.13 | 1.33 −8.83 −1.88 | 0.39 | 0.04 |

VASP's levels round the last filled one were these, in eV.

```
 spin component 1
 k-point     1 :       0.2300    0.2700    0.2920
  band No.  band energies     occupation
    406       1.1505      1.00000
    407       1.1960      1.00000
    408       1.2718      1.00000
    409       1.3926      1.00000
    410       2.9558      1.00000
    411       3.0556      1.00000
    412       3.7271      0.00000
    413       3.7809      0.00000
    414       4.0065      0.00000
    415       4.0894      0.00000
    416       4.3639      0.00000
    417       4.5729      0.00000
 spin component 2
 k-point     1 :       0.2300    0.2700    0.2920
  band No.  band energies     occupation
    404       1.0569      1.00000
    405       1.0941      1.00000
    406       1.2003      1.00000
    407       1.2655      1.00000
    408       1.3199      1.00000
    409       1.4769      1.00000
    410       3.3039      0.00000
    411       3.3718      0.00000
    412       3.7548      0.00000
    413       3.8025      0.00000
    414       4.0164      0.00000
    415       4.1067      0.00000
```

The mean potential at the atoms differs from the perfect cell's so that −0.074 eV is added to each, and the perfect cell's highest filled level, 1.335 eV, is taken away. The shares are from VASP's projections on the atoms.

| Spin | Band | Level (eV) | Filling | Atoms spanned | Largest shares |
|---|---|---|---|---|---|
| up | 410 | 1.55 | 1.00 | 15.4 | Sn78 15%, Au81 14%, Sn68 9% |
| up | 411 | 1.65 | 1.00 | 17 | Au84 14%, Sn77 10%, Sn69 8% |
| up | 412 | 2.32 | 0.00 | 22.5 | Au86 9%, Sn75 9%, Au83 7% |
| down | 409 | 0.07 | 1.00 | 18.3 | Au84 16%, Sn72 8%, Sn67 7% |
| down | 410 | 1.90 | 0.00 | 21.6 | Au81 10%, Au84 9%, Sn78 9% |
| down | 411 | 1.96 | 0.00 | 21.6 | Au84 9%, Au81 9%, Sn78 7% |

VASP's potentials at the atoms were these, in eV.

```
       1 -96.2124       2 -96.5031       3 -96.2622       4 -96.3750       5 -96.8481
       6 -96.7573       7 -96.4159       8 -96.4811       9 -96.6814      10 -96.5476
      11 -96.5770      12 -96.5271      13 -96.2414      14 -96.1782      15 -96.0411
      16 -96.3743      17 -96.4030      18 -96.5350      19 -96.4368      20 -96.2070
      21 -96.1502      22 -96.3672      23 -96.4280      24 -96.5484      25 -96.5087
      26 -96.5711      27 -96.8164      28 -96.3748      29 -96.3843      30 -96.2229
      31 -96.3587      32 -96.6851      33 -96.8164      34 -96.4428      35 -96.4482
      36 -96.6183      37 -96.6013      38 -96.6025      39 -96.5135      40 -96.3683
      41 -96.4010      42 -96.2779      43 -96.2573      44 -96.6337      45 -96.1789
      46 -96.4252      47 -96.3916      48 -96.3423      49 -96.0604      50 -96.4033
      51 -96.3900      52 -96.7761      53 -96.6690      54 -97.0131      55 -14.3088
      56 -14.0170      57 -14.4594      58 -14.1563      59 -43.0826      60 -80.1353
      61 -79.9603      62 -80.1369      63-110.3620      64-110.7024      65-110.5932
      66-110.7770      67-110.0559      68-110.3693      69-110.1744      70-110.4784
      71-110.5893      72-110.2572      73-110.6529      74-110.5677      75-110.7957
      76-110.3015      77-110.1918      78-110.2013      79-110.2640      80-110.7067
      81 -76.2809      82 -76.6254      83 -76.1399      84 -76.0722      85 -76.6456
      86 -76.1828      87 -92.0957      88 -92.4601      89 -92.1383      90 -92.4456
```

The point-charge model gives +0.144 eV for the images. Beyond 6.66 Å the 45 far atoms' potentials differ from the model's by −0.101 V, with a scatter of 0.091 V. So E_corr = 0.144 − (−1)(−0.101) = +0.043 eV.

E_defect − E_perfect = −1466.1588 − (−1470.9665) = 4.808 eV.

With the second sampling of k the same atoms gave this.

```
   1 F= -.14661506E+04 E0= -.14661506E+04  d E =-.196554E-11  mag=     2.0000
```

There the difference is −1466.1506 − (−1470.9708) = 4.820 eV. The error bar is √(0.013² + 0.091² + 0.007²), which is rounded to 0.09 eV.

Against the pure elements, with E_F = 0, E_f = 4.808 + (0.043) + (−21.045) − (−14.832) + (−1)(1.057) = −2.42 ± 0.09 eV. It becomes −2.42 + (−0.06) − (−6.48) = 4.00 eV when fixed by the rival phases. The first start shown for this charge has a formation energy lower by 0.422 eV, and that one counts.

##### Its transition levels

Its lowest states cross where E_F = (−2.84 − (−6.96))/2 = 2.06 eV, from +1 to −1.

#### The La-on-Sn substitute, on site Sn8

##### Charge +1

VASP printed this energy after each step of the relaxation, in eV, and then these last iterations.

```
   1 F= -.14832049E+04 E0= -.14832049E+04  d E =-.414492E-17
   1 F= -.14837240E+04 E0= -.14837240E+04  d E =-.148372E+04
   2 F= -.14838720E+04 E0= -.14838720E+04  d E =-.148387E+04
   3 F= -.14839688E+04 E0= -.14839688E+04  d E =-.148397E+04
   4 F= -.14840317E+04 E0= -.14840317E+04  d E =-.148403E+04
   5 F= -.14840727E+04 E0= -.14840727E+04  d E =-.148407E+04
   6 F= -.14840937E+04 E0= -.14840937E+04  d E =-.148409E+04
   7 F= -.14841161E+04 E0= -.14841161E+04  d E =-.148412E+04
   8 F= -.14841326E+04 E0= -.14841326E+04  d E =-.148413E+04
   9 F= -.14841436E+04 E0= -.14841436E+04  d E =-.148414E+04
  10 F= -.14841529E+04 E0= -.14841529E+04  d E =-.148415E+04
  11 F= -.14841603E+04 E0= -.14841603E+04  d E =-.148416E+04
  12 F= -.14841641E+04 E0= -.14841641E+04  d E =-.148416E+04
  13 F= -.14841665E+04 E0= -.14841665E+04  d E =-.148417E+04
  14 F= -.14841684E+04 E0= -.14841684E+04  d E =-.148417E+04
  15 F= -.14841708E+04 E0= -.14841708E+04  d E =-.148417E+04
  16 F= -.14841717E+04 E0= -.14841717E+04  d E =-.148417E+04
   1 F= -.14841724E+04 E0= -.14841724E+04  d E =-.393081E-33

       N       E                     dE             d eps       ncg     rms          rms(c)
...
DAV:   3    -0.148416176947E+04    0.11189E+00   -0.50654E-01  1000   0.114E+00    0.130E+00
DAV:   4    -0.148417382179E+04   -0.12052E-01   -0.19811E-01  1176   0.763E-01    0.917E-01
DAV:   5    -0.148417423344E+04   -0.41165E-03   -0.14511E-02  1088   0.226E-01    0.548E-01
DAV:   6    -0.148417261167E+04    0.16218E-02   -0.46228E-03  1000   0.136E-01    0.238E-01
DAV:   7    -0.148417247566E+04    0.13601E-03   -0.29843E-03   776   0.878E-02    0.118E-01
DAV:   8    -0.148417239869E+04    0.76977E-04   -0.27070E-04   472   0.548E-02
   1 F= -.14841724E+04 E0= -.14841724E+04  d E =-.393081E-33

  free  energy   TOTEN  =     -1484.17239869 eV
  energy  without entropy=    -1484.17239869  energy(sigma->0) =    -1484.17239869
```

At this charge every ion could keep its nominal one. It started from the perfect crystal's positions, slightly shaken. In 18 steps F fell by 0.97 eV, E0 ended at −1484.1724 eV, and the largest force ended at 0.039 eV/Å. Its electrons are even in number, and this run had no unpaired spins. The relaxation and the second sampling of k took 42 min of wall time on 16 CPU cores.

Its atoms are Cl 1 to 54, K 55 to 58, Ag 59 to 62, Sn 63 to 79, La 80, Au 81 to 86 and Tl 87 to 90. These are the relaxed atoms nearest to the defect, and any others that moved far.

| Atom | From the defect (Å) | Offset x, y, z (Å) | Moved (Å) |
|---|---|---|---|
| La80 (the defect's) | 0.00 | 0.00 0.00 0.00 | 0.51 |
| Cl51 | 2.75 | −0.62 −1.09 2.45 | 0.60 |
| Cl50 | 2.76 | 2.29 0.76 1.35 | 0.19 |
| Cl25 | 2.79 | −0.62 2.51 1.05 | 0.16 |
| Cl9 | 2.86 | 1.10 1.50 −2.18 | 0.11 |
| Cl29 | 2.99 | −2.63 0.91 −1.12 | 0.20 |
| Cl22 | 3.01 | 2.02 −2.04 −0.89 | 0.83 |
| Cl44 | 3.05 | −1.02 −1.80 −2.24 | 0.51 |
| Ag59 | 3.74 | −0.62 1.34 3.44 | 0.53 |
| Sn65 | 4.34 | −0.81 1.86 −3.83 | 0.22 |
| Ag60 | 4.43 | 2.84 3.23 1.06 | 0.15 |
| Sn72 | 4.48 | −3.29 3.03 0.17 | 0.12 |
| Sn78 | 4.60 | 1.58 −4.31 0.09 | 0.31 |
| Tl87 | 4.65 | 4.61 −0.21 −0.51 | 0.21 |
| Cl48 | 5.17 | 2.79 −3.82 2.08 | 0.87 |
| Cl33 | 6.17 | −2.05 1.56 5.60 | 0.39 |
| Cl41 | 6.70 | −2.42 −4.75 −4.05 | 0.34 |

VASP's levels round the last filled one were these, in eV.

```
 k-point     1 :       0.2300    0.2700    0.2920
  band No.  band energies     occupation
    403       1.0600      2.00000
    404       1.0969      2.00000
    405       1.1685      2.00000
    406       1.2459      2.00000
    407       1.2796      2.00000
    408       1.4349      2.00000
    409       3.6233      0.00000
    410       3.7891      0.00000
    411       3.9104      0.00000
    412       3.9747      0.00000
    413       4.1394      0.00000
    414       4.2335      0.00000
```

The mean potential at the atoms differs from the perfect cell's so that −0.041 eV is added to each, and the perfect cell's highest filled level, 1.335 eV, is taken away. The shares are from VASP's projections on the atoms.

| Band | Level (eV) | Filling | Atoms spanned | Largest shares |
|---|---|---|---|---|
| 408 | 0.06 | 1.00 | 21.7 | Au83 10%, Au84 9%, Sn67 9% |
| 409 | 2.25 | 0.00 | 13.6 | Sn75 15%, Au86 14%, Au85 10% |

VASP's potentials at the atoms were these, in eV.

```
       1 -96.2491       2 -96.5915       3 -96.3257       4 -96.5596       5 -96.5733
       6 -96.7002       7 -96.4598       8 -96.5527       9 -96.9445      10 -96.5504
      11 -96.4892      12 -96.5344      13 -96.0819      14 -96.3747      15 -96.2723
      16 -96.3931      17 -96.5458      18 -96.6996      19 -96.4754      20 -96.7456
      21 -96.2765      22 -96.8029      23 -96.3624      24 -96.2944      25 -96.4122
      26 -96.4145      27 -96.5805      28 -96.2576      29 -96.8875      30 -96.3279
      31 -96.5066      32 -96.6286      33 -96.8155      34 -96.2769      35 -96.3047
      36 -96.4134      37 -96.5601      38 -96.6332      39 -96.6334      40 -96.1817
      41 -96.5843      42 -96.3947      43 -96.3774      44 -96.9912      45 -96.6558
      46 -96.2125      47 -96.4679      48 -96.3718      49 -96.1912      50 -96.1573
      51 -96.4918      52 -96.5005      53 -96.4950      54 -96.7598      55 -14.1822
      56 -14.0001      57 -14.1522      58 -14.1960      59 -80.1370      60 -79.8753
      61 -79.9462      62 -79.9163      63-110.4117      64-110.5301      65-110.6941
      66-110.7175      67-110.3352      68-110.5392      69-110.4168      70-110.1602
      71-110.4045      72-110.4632      73-110.6221      74-110.3856      75-110.8440
      76-110.5907      77-110.4781      78-110.6683      79-110.5075      80-107.8899
      81 -76.7431      82 -76.5026      83 -76.1132      84 -76.5774      85 -76.6976
      86 -76.2289      87 -92.1251      88 -92.4180      89 -92.2421      90 -92.4020
```

The point-charge model gives +0.144 eV for the images. Beyond 6.66 Å the 46 far atoms' potentials differ from the model's by −0.038 V, with a scatter of 0.058 V. So E_corr = 0.144 − (+1)(−0.038) = +0.182 eV.

E_defect − E_perfect = −1484.1724 − (−1470.9665) = −13.206 eV.

With the second sampling of k the same atoms gave this.

```
   1 F= -.14841817E+04 E0= -.14841817E+04  d E =-.789041E-33
```

There the difference is −1484.1817 − (−1470.9708) = −13.211 eV. The error bar is √(0.005² + 0.058² + 0.003²), which is rounded to 0.06 eV.

Against the pure elements, with E_F = 0, E_f = −13.206 + (0.182) + (−24.336) − (−29.510) + (+1)(1.057) = −6.79 ± 0.06 eV. It becomes −6.79 + (−1.12) − (−8.09) = 0.17 eV when fixed by the rival phases.

##### Charge 0

VASP printed this energy after each step of the relaxation, in eV, and then these last iterations.

```
   1 F= -.14800193E+04 E0= -.14800187E+04  d E =-.102249E-02  mag=     1.0002
   1 F= -.14803138E+04 E0= -.14803137E+04  d E =-.923143E-04  mag=    -1.0007
   1 F= -.14805269E+04 E0= -.14805269E+04  d E =-.113372E-05  mag=    -1.0000
   1 F= -.14805975E+04 E0= -.14805975E+04  d E =-.191673E-07  mag=    -1.0000
   1 F= -.14806849E+04 E0= -.14806849E+04  d E =-.296495E-19  mag=    -1.0000
   1 F= -.14807110E+04 E0= -.14807110E+04  d E =-.107874E-17  mag=    -1.0000
   1 F= -.14807405E+04 E0= -.14807405E+04  d E =-.109358E-14  mag=    -1.0000
   1 F= -.14807568E+04 E0= -.14807568E+04  d E =-.684044E-24  mag=    -1.0000
   1 F= -.14807700E+04 E0= -.14807700E+04  d E =-.226620E-12  mag=    -1.0000
   1 F= -.14807804E+04 E0= -.14807804E+04  d E =-.108295E-15  mag=    -1.0000
   1 F= -.14807876E+04 E0= -.14807876E+04  d E =-.357724E-22  mag=    -1.0000
   1 F= -.14807199E+04 E0= -.14807199E+04  d E =-.614298E-20  mag=    -1.0000
   1 F= -.14807919E+04 E0= -.14807919E+04  d E =-.501291E-24  mag=    -1.0000

       N       E                     dE             d eps       ncg     rms          rms(c)
...
DAV:  11    -0.148079411073E+04    0.53215E-03   -0.44397E-02  2296   0.424E-01    0.481E-01
DAV:  12    -0.148079365856E+04    0.45217E-03   -0.15192E-02  1752   0.221E-01    0.468E-01
DAV:  13    -0.148079262132E+04    0.10372E-02   -0.50781E-03  2040   0.118E-01    0.245E-01
DAV:  14    -0.148079221193E+04    0.40939E-03   -0.63983E-04  1224   0.925E-02    0.197E-01
DAV:  15    -0.148079176790E+04    0.44403E-03   -0.23033E-03  1712   0.106E-01    0.960E-02
DAV:  16    -0.148079185845E+04   -0.90550E-04   -0.12966E-03  1696   0.634E-02
   1 F= -.14807919E+04 E0= -.14807919E+04  d E =-.501291E-24  mag=    -1.0000

  free  energy   TOTEN  =     -1480.79185845 eV
  energy  without entropy=    -1480.79185845  energy(sigma->0) =    -1480.79185845
```

It has 1 electron more than the nominal charges would give. It started from PET-MAD's structure, with the bonds round one or two ions bent to hold the extra charge, slightly shaken. In 13 steps F fell by 0.77 eV, E0 ended at −1480.7919 eV, and the largest force ended at 0.048 eV/Å. The cell's moment is −1.00 μB. The relaxation and the second sampling of k took 111 min of wall time on 16 CPU cores.

Its atoms are Cl 1 to 54, K 55 to 58, Ag 59 to 62, Sn 63 to 79, La 80, Au 81 to 86 and Tl 87 to 90. These are the relaxed atoms nearest to the defect, and any others that moved far or hold much spin, with the moments that VASP found in their spheres.

| Atom | From the defect (Å) | Offset x, y, z (Å) | Moved (Å) | Moment (μB) |
|---|---|---|---|---|
| La80 (the defect's) | 0.00 | 0.00 0.00 0.00 | 0.56 | 0.00 |
| Cl51 | 2.75 | −0.66 −1.15 2.41 | 0.73 | 0.00 |
| Cl50 | 2.78 | 2.26 0.72 1.44 | 0.16 | 0.00 |
| Cl25 | 2.80 | −0.58 2.53 1.06 | 0.22 | 0.00 |
| Cl9 | 2.81 | 1.06 1.46 −2.16 | 0.15 | 0.00 |
| Cl44 | 2.97 | −1.02 −1.84 −2.11 | 0.54 | −0.01 |
| Cl29 | 2.99 | −2.65 0.92 −1.05 | 0.23 | 0.00 |
| Cl22 | 3.00 | 2.02 −2.07 −0.78 | 0.85 | 0.00 |
| Ag59 | 3.69 | −0.66 1.33 3.38 | 0.65 | 0.00 |
| Sn65 | 4.32 | −0.99 1.86 −3.78 | 0.28 | −0.03 |
| Ag60 | 4.36 | 2.69 3.22 1.19 | 0.07 | 0.00 |
| Sn72 | 4.49 | −3.26 3.08 0.22 | 0.19 | 0.00 |
| Tl87 | 4.60 | 4.57 −0.24 −0.43 | 0.20 | 0.00 |
| Sn78 | 4.62 | 1.50 −4.37 0.08 | 0.33 | 0.00 |
| Au86 | 4.93 | −1.91 −0.47 −4.52 | 0.36 | −0.10 |
| Cl48 | 5.28 | 2.68 −4.03 2.11 | 1.07 | 0.00 |
| Cl7 | 5.78 | 0.93 −1.84 −5.40 | 0.34 | −0.02 |
| Cl33 | 6.03 | −2.00 1.34 5.53 | 0.65 | −0.04 |
| Tl88 | 6.05 | −4.31 −0.57 4.21 | 0.33 | 0.00 |
| Cl20 | 6.50 | 3.41 −5.45 −0.93 | 0.36 | 0.00 |
| Cl41 | 6.67 | −2.48 −4.78 −3.93 | 0.33 | −0.01 |
| Sn75 | 6.96 | −4.61 0.01 −5.21 | 0.16 | −0.14 |
| Sn73 | 7.34 | −0.80 −3.03 −6.64 | 0.44 | −0.09 |

VASP's levels round the last filled one were these, in eV.

```
 spin component 1
 k-point     1 :       0.2300    0.2700    0.2920
  band No.  band energies     occupation
    403       1.0766      1.00000
    404       1.1354      1.00000
    405       1.1569      1.00000
    406       1.2169      1.00000
    407       1.3071      1.00000
    408       1.4271      1.00000
    409       3.3889      0.00000
    410       3.7327      0.00000
    411       3.8682      0.00000
    412       3.9295      0.00000
    413       4.2031      0.00000
    414       4.2414      0.00000
 spin component 2
 k-point     1 :       0.2300    0.2700    0.2920
  band No.  band energies     occupation
    404       1.1076      1.00000
    405       1.1410      1.00000
    406       1.2113      1.00000
    407       1.2762      1.00000
    408       1.4173      1.00000
    409       3.0899      1.00000
    410       3.7293      0.00000
    411       3.8522      0.00000
    412       3.9276      0.00000
    413       4.1704      0.00000
    414       4.2216      0.00000
    415       4.4850      0.00000
```

The mean potential at the atoms differs from the perfect cell's so that −0.065 eV is added to each, and the perfect cell's highest filled level, 1.335 eV, is taken away. The shares are from VASP's projections on the atoms.

| Spin | Band | Level (eV) | Filling | Atoms spanned | Largest shares |
|---|---|---|---|---|---|
| up | 408 | 0.03 | 1.00 | 23.7 | Au84 11%, Sn67 9%, Sn77 7% |
| up | 409 | 1.99 | 0.00 | 10.7 | Sn75 18%, Au86 13%, Au85 13% |
| down | 409 | 1.69 | 1.00 | 9.9 | Sn75 18%, Au85 14%, Au86 13% |
| down | 410 | 2.33 | 0.00 | 15.8 | Au81 13%, Sn68 12%, Sn78 10% |

E_defect − E_perfect = −1480.7919 − (−1470.9665) = −9.825 eV.

With the second sampling of k the same atoms gave this.

```
   1 F= -.14807835E+04 E0= -.14807835E+04  d E =-.242803E-12  mag=    -1.0000
```

There the difference is −1480.7835 − (−1470.9708) = −9.813 eV. The error bar is √(0.013² + 0.003²), which is rounded to 0.01 eV.

Against the pure elements, with E_F = 0, E_f = −9.825 + (−24.336) − (−29.510) = −4.65 ± 0.01 eV. It becomes −4.65 + (−1.12) − (−8.09) = 2.31 eV when fixed by the rival phases.

##### Charge −1

VASP printed this energy after each step of the relaxation, in eV, and then these last iterations.

```
   1 F= -.14772967E+04 E0= -.14772967E+04  d E =-.407367E-05
   1 F= -.14775965E+04 E0= -.14775965E+04  d E =-.147760E+04
   2 F= -.14776681E+04 E0= -.14776681E+04  d E =-.147767E+04
   3 F= -.14776993E+04 E0= -.14776993E+04  d E =-.147770E+04
   4 F= -.14777164E+04 E0= -.14777164E+04  d E =-.147772E+04
   5 F= -.14777295E+04 E0= -.14777295E+04  d E =-.147773E+04
   6 F= -.14777410E+04 E0= -.14777410E+04  d E =-.147774E+04
   7 F= -.14777535E+04 E0= -.14777535E+04  d E =-.147775E+04
   8 F= -.14777573E+04 E0= -.14777573E+04  d E =-.147776E+04
   9 F= -.14777689E+04 E0= -.14777689E+04  d E =-.147777E+04
  10 F= -.14777747E+04 E0= -.14777747E+04  d E =-.147777E+04
  11 F= -.14777816E+04 E0= -.14777816E+04  d E =-.147778E+04
  12 F= -.14777858E+04 E0= -.14777858E+04  d E =-.147779E+04
  13 F= -.14777759E+04 E0= -.14777759E+04  d E =-.147778E+04
  14 F= -.14777929E+04 E0= -.14777929E+04  d E =-.147779E+04
  15 F= -.14777870E+04 E0= -.14777870E+04  d E =-.147779E+04
  16 F= -.14777991E+04 E0= -.14777991E+04  d E =-.147780E+04
  17 F= -.14777999E+04 E0= -.14777999E+04  d E =-.147780E+04
  18 F= -.14778018E+04 E0= -.14778018E+04  d E =-.147780E+04
  19 F= -.14778007E+04 E0= -.14778007E+04  d E =-.147780E+04
  20 F= -.14778076E+04 E0= -.14778076E+04  d E =-.147781E+04
  21 F= -.14778101E+04 E0= -.14778101E+04  d E =-.147781E+04
  22 F= -.14778116E+04 E0= -.14778116E+04  d E =-.147781E+04
  23 F= -.14778149E+04 E0= -.14778149E+04  d E =-.147781E+04
  24 F= -.14778159E+04 E0= -.14778159E+04  d E =-.147782E+04
  25 F= -.14778193E+04 E0= -.14778193E+04  d E =-.147782E+04
  26 F= -.14778256E+04 E0= -.14778256E+04  d E =-.147783E+04
  27 F= -.14778339E+04 E0= -.14778339E+04  d E =-.147783E+04
  28 F= -.14778409E+04 E0= -.14778409E+04  d E =-.147784E+04
  29 F= -.14778540E+04 E0= -.14778540E+04  d E =-.147785E+04
  30 F= -.14778756E+04 E0= -.14778756E+04  d E =-.147788E+04
  31 F= -.14778914E+04 E0= -.14778914E+04  d E =-.147789E+04
  32 F= -.14779026E+04 E0= -.14779026E+04  d E =-.147790E+04
  33 F= -.14778998E+04 E0= -.14778998E+04  d E =-.147790E+04
  34 F= -.14779228E+04 E0= -.14779228E+04  d E =-.147792E+04
  35 F= -.14779300E+04 E0= -.14779300E+04  d E =-.147793E+04
  36 F= -.14779378E+04 E0= -.14779378E+04  d E =-.147794E+04
  37 F= -.14778656E+04 E0= -.14778656E+04  d E =-.147787E+04
  38 F= -.14779426E+04 E0= -.14779426E+04  d E =-.147794E+04
  39 F= -.14779492E+04 E0= -.14779492E+04  d E =-.147795E+04
  40 F= -.14779509E+04 E0= -.14779509E+04  d E =-.147795E+04
   1 F= -.14779534E+04 E0= -.14779534E+04  d E =-.332894E-43
   1 F= -.14778032E+04 E0= -.14778032E+04  d E =-.219094E-40
   1 F= -.14779565E+04 E0= -.14779565E+04  d E =-.329325E-45

       N       E                     dE             d eps       ncg     rms          rms(c)
...
DAV:   9    -0.147795464445E+04    0.15753E-01   -0.71074E-02   984   0.447E-01    0.886E-01
DAV:  10    -0.147795596576E+04   -0.13213E-02   -0.33349E-02  1200   0.330E-01    0.361E-01
DAV:  11    -0.147795680257E+04   -0.83681E-03   -0.12493E-02   872   0.215E-01    0.305E-01
DAV:  12    -0.147795687586E+04   -0.73288E-04   -0.28046E-03  1056   0.110E-01    0.244E-01
DAV:  13    -0.147795643420E+04    0.44165E-03   -0.15622E-03   792   0.789E-02    0.102E-01
DAV:  14    -0.147795646005E+04   -0.25843E-04   -0.90552E-04   680   0.609E-02
   1 F= -.14779565E+04 E0= -.14779565E+04  d E =-.329325E-45

  free  energy   TOTEN  =     -1477.95646005 eV
  energy  without entropy=    -1477.95646005  energy(sigma->0) =    -1477.95646005
```

It has 2 electrons more than the nominal charges would give. It started from the neutral state's atoms. In 44 steps F fell by 0.66 eV, E0 ended at −1477.9565 eV, and the largest force ended at 0.054 eV/Å. Its electrons are even in number, and this run had no unpaired spins. The relaxation and the second sampling of k took 47 min of wall time on 16 CPU cores.

Its atoms are Cl 1 to 54, K 55 to 58, Ag 59 to 62, Sn 63 to 79, La 80, Au 81 to 86 and Tl 87 to 90. These are the relaxed atoms nearest to the defect, and any others that moved far.

| Atom | From the defect (Å) | Offset x, y, z (Å) | Moved (Å) |
|---|---|---|---|
| La80 (the defect's) | 0.00 | 0.00 0.00 0.00 | 0.46 |
| Cl9 | 2.74 | 1.02 1.33 −2.16 | 0.11 |
| Cl51 | 2.76 | −0.49 −1.25 2.41 | 0.70 |
| Cl25 | 2.79 | −0.74 2.40 1.23 | 0.21 |
| Cl50 | 2.83 | 2.29 0.88 1.40 | 0.22 |
| Cl44 | 2.94 | −0.92 −1.83 −2.12 | 0.67 |
| Cl29 | 2.96 | −2.67 0.79 −0.98 | 0.31 |
| Cl22 | 3.02 | 2.09 −2.11 −0.53 | 1.19 |
| Ag59 | 3.71 | 0.41 1.16 3.50 | 1.20 |
| Sn72 | 4.42 | −3.22 3.02 0.20 | 0.25 |
| Sn65 | 4.46 | −1.32 1.70 −3.90 | 0.59 |
| Tl87 | 4.57 | 4.52 −0.15 −0.64 | 0.32 |
| Ag60 | 4.58 | 3.07 3.27 0.91 | 0.45 |
| Sn78 | 4.74 | 1.62 −4.44 0.27 | 0.54 |
| Au86 | 5.09 | −2.16 −0.73 −4.55 | 0.37 |
| Cl33 | 5.52 | −1.66 1.40 5.07 | 1.01 |
| Cl48 | 5.52 | 2.78 −4.18 2.31 | 1.25 |
| Cl28 | 5.73 | 4.65 3.12 −1.23 | 0.37 |
| Cl26 | 5.74 | 2.82 1.12 4.87 | 0.72 |
| Cl27 | 5.82 | 0.86 3.92 4.22 | 0.67 |
| Cl42 | 5.83 | −4.44 −3.06 −2.21 | 0.40 |
| Cl7 | 5.88 | 0.74 −1.83 −5.54 | 0.39 |
| Cl32 | 6.16 | −2.31 4.68 3.27 | 0.51 |
| Cl8 | 6.19 | 0.22 2.61 −5.61 | 0.37 |

VASP's levels round the last filled one were these, in eV.

```
 k-point     1 :       0.2300    0.2700    0.2920
  band No.  band energies     occupation
    404       1.1412      2.00000
    405       1.1773      2.00000
    406       1.2588      2.00000
    407       1.3487      2.00000
    408       1.4559      2.00000
    409       2.4345      2.00000
    410       3.7022      0.00000
    411       3.7597      0.00000
    412       3.8943      0.00000
    413       4.1965      0.00000
    414       4.2216      0.00000
    415       4.4468      0.00000
```

The mean potential at the atoms differs from the perfect cell's so that −0.084 eV is added to each, and the perfect cell's highest filled level, 1.335 eV, is taken away. The shares are from VASP's projections on the atoms.

| Band | Level (eV) | Filling | Atoms spanned | Largest shares |
|---|---|---|---|---|
| 409 | 1.01 | 1.00 | 8.9 | Sn75 21%, Au85 15%, Cl37 12% |
| 410 | 2.28 | 0.00 | 19.6 | Au81 11%, Sn68 11%, Sn78 7% |

VASP's potentials at the atoms were these, in eV.

```
       1 -96.1985       2 -96.7351       3 -96.4384       4 -96.7370       5 -96.6931
       6 -96.8114       7 -95.9321       8 -96.2135       9 -96.2458      10 -96.6293
      11 -96.6599      12 -96.7127      13 -96.1086      14 -96.4629      15 -96.3494
      16 -96.5562      17 -96.6472      18 -96.8562      19 -96.1533      20 -96.7536
      21 -96.3961      22 -96.8416      23 -96.4593      24 -96.4602      25 -96.3530
      26 -96.6353      27 -96.4578      28 -96.4293      29 -96.9039      30 -96.2887
      31 -96.6061      32 -96.2553      33 -96.2268      34 -96.4174      35 -96.4573
      36 -96.5756      37 -95.1538      38 -96.3473      39 -95.7740      40 -96.2344
      41 -96.5345      42 -96.4582      43 -96.3898      44 -96.8168      45 -96.6483
      46 -96.4025      47 -96.5556      48 -96.3949      49 -96.3264      50 -96.4311
      51 -96.2943      52 -96.6271      53 -96.5302      54 -96.7534      55 -14.2154
      56 -13.9307      57 -13.9015      58 -14.2824      59 -79.9448      60 -80.1128
      61 -80.1335      62 -80.0227      63-110.5534      64-110.6749      65-110.2248
      66-110.8602      67-110.4473      68-110.7117      69-110.5647      70-110.2839
      71-110.4530      72-110.4810      73-110.0503      74-110.5449      75-109.5822
      76-110.5821      77-110.5533      78-110.7206      79-110.4714      80-107.6585
      81 -76.8552      82 -76.6356      83 -76.2435      84 -76.6004      85 -75.9275
      86 -75.3130      87 -92.3739      88 -92.5578      89 -92.3308      90 -92.2442
```

The point-charge model gives +0.144 eV for the images. Beyond 6.66 Å the 44 far atoms' potentials differ from the model's by −0.141 V, with a scatter of 0.268 V. So E_corr = 0.144 − (−1)(−0.141) = +0.003 eV.

E_defect − E_perfect = −1477.9565 − (−1470.9665) = −6.990 eV.

With the second sampling of k the same atoms gave this.

```
   1 F= -.14779526E+04 E0= -.14779526E+04  d E =-.783123E-46
```

There the difference is −1477.9526 − (−1470.9708) = −6.982 eV. The error bar is √(0.008² + 0.268² + 0.002²), which is rounded to 0.27 eV.

Against the pure elements, with E_F = 0, E_f = −6.990 + (0.003) + (−24.336) − (−29.510) + (−1)(1.057) = −2.87 ± 0.27 eV. It becomes −2.87 + (−1.12) − (−8.09) = 4.09 eV when fixed by the rival phases.

##### Its transition levels

Its lowest states cross where E_F = (−2.87 − (−6.79))/2 = 1.96 eV, from +1 to −1.

#### The Ba-on-Tl substitute, on site Tl1

##### Charge +1

VASP printed this energy after each step of the relaxation, in eV, and then these last iterations.

```
   1 F= -.14513608E+04 E0= -.14513608E+04  d E =-.850931E-13
   1 F= -.14515115E+04 E0= -.14515115E+04  d E =-.145151E+04
   2 F= -.14515738E+04 E0= -.14515738E+04  d E =-.145157E+04
   3 F= -.14515827E+04 E0= -.14515827E+04  d E =-.145158E+04
   4 F= -.14515886E+04 E0= -.14515886E+04  d E =-.145159E+04
   5 F= -.14515906E+04 E0= -.14515906E+04  d E =-.145159E+04
   6 F= -.14515920E+04 E0= -.14515920E+04  d E =-.145159E+04
   1 F= -.14515929E+04 E0= -.14515929E+04  d E =-.115281E-40
   1 F= -.14514180E+04 E0= -.14514180E+04  d E =-.117784E-12
   1 F= -.14515924E+04 E0= -.14515924E+04  d E =-.297527E-11

       N       E                     dE             d eps       ncg     rms          rms(c)
...
DAV:   8    -0.145160638867E+04    0.50446E-02   -0.13062E-01   896   0.724E-01    0.166E+00
DAV:   9    -0.145159189023E+04    0.14498E-01   -0.60261E-02   928   0.404E-01    0.828E-01
DAV:  10    -0.145159242238E+04   -0.53215E-03   -0.51256E-02  1088   0.403E-01    0.324E-01
DAV:  11    -0.145159289014E+04   -0.46776E-03   -0.11378E-02   816   0.176E-01    0.335E-01
DAV:  12    -0.145159246086E+04    0.42928E-03   -0.38182E-03   976   0.928E-02    0.147E-01
DAV:  13    -0.145159242059E+04    0.40272E-04   -0.51376E-04   536   0.518E-02
   1 F= -.14515924E+04 E0= -.14515924E+04  d E =-.297527E-11

  free  energy   TOTEN  =     -1451.59242059 eV
  energy  without entropy=    -1451.59242059  energy(sigma->0) =    -1451.59242059
```

At this charge every ion could keep its nominal one. It started from the perfect crystal's positions, slightly shaken. In 10 steps F fell by 0.23 eV, E0 ended at −1451.5924 eV, and the largest force ended at 0.045 eV/Å. Its electrons are even in number, and this run had no unpaired spins. The relaxation and the second sampling of k took 17 min of wall time on 16 CPU cores.

Its atoms are Cl 1 to 54, K 55 to 58, Ag 59 to 62, Sn 63 to 80, Ba 81, Au 82 to 87 and Tl 88 to 90. These are the relaxed atoms nearest to the defect, and any others that moved far.

| Atom | From the defect (Å) | Offset x, y, z (Å) | Moved (Å) |
|---|---|---|---|
| Ba81 (the defect's) | 0.00 | 0.00 0.00 0.00 | 0.05 |
| Cl23 | 3.09 | −2.20 1.11 1.87 | 0.10 |
| Cl42 | 3.11 | 1.25 −2.23 −1.77 | 0.01 |
| Cl16 | 3.18 | 1.76 −1.77 1.97 | 0.06 |
| Cl29 | 3.19 | 2.85 1.22 −0.77 | 0.10 |
| Cl49 | 3.20 | −2.26 −1.92 −1.18 | 0.04 |
| Cl1 | 3.23 | 0.00 3.19 −0.53 | 0.14 |
| Cl39 | 3.34 | −0.59 0.47 −3.25 | 0.14 |
| Cl30 | 3.34 | 1.44 1.91 2.33 | 0.13 |
| Cl21 | 3.86 | −1.88 −2.56 2.19 | 0.10 |
| Sn72 | 4.14 | 2.42 3.32 0.53 | 0.03 |
| Cl36 | 4.16 | −3.36 1.84 −1.62 | 0.04 |
| Ag62 | 4.42 | −1.89 3.66 1.60 | 0.14 |
| Sn70 | 4.63 | −4.52 0.39 0.92 | 0.15 |

VASP's levels round the last filled one were these, in eV.

```
 k-point     1 :       0.2300    0.2700    0.2920
  band No.  band energies     occupation
    403       0.9839      2.00000
    404       1.0376      2.00000
    405       1.0617      2.00000
    406       1.1339      2.00000
    407       1.2833      2.00000
    408       1.3402      2.00000
    409       3.6886      0.00000
    410       3.7744      0.00000
    411       3.9042      0.00000
    412       3.9386      0.00000
    413       4.1377      0.00000
    414       4.1958      0.00000
```

The mean potential at the atoms differs from the perfect cell's so that +0.002 eV is added to each, and the perfect cell's highest filled level, 1.335 eV, is taken away. The shares are from VASP's projections on the atoms.

| Band | Level (eV) | Filling | Atoms spanned | Largest shares |
|---|---|---|---|---|
| 408 | 0.01 | 1.00 | 34.9 | Au84 7%, Au85 6%, Sn67 5% |
| 409 | 2.36 | 0.00 | 24.1 | Sn75 8%, Au85 8%, Sn77 8% |

VASP's potentials at the atoms were these, in eV.

```
       1 -96.3714       2 -96.6220       3 -96.3423       4 -96.5633       5 -96.6555
       6 -96.7705       7 -96.3815       8 -96.4456       9 -96.5156      10 -96.5607
      11 -96.5444      12 -96.5555      13 -96.1712      14 -96.4873      15 -96.3559
      16 -96.5580      17 -96.6969      18 -96.7229      19 -96.3843      20 -96.6283
      21 -96.5225      22 -96.2463      23 -96.6340      24 -96.4205      25 -96.6048
      26 -96.4928      27 -96.8240      28 -96.3458      29 -96.7351      30 -96.5178
      31 -96.5758      32 -96.6753      33 -96.7854      34 -96.3570      35 -96.4035
      36 -96.5346      37 -96.5967      38 -96.5809      39 -96.7696      40 -96.2121
      41 -96.4786      42 -96.5264      43 -96.4300      44 -96.6680      45 -96.7205
      46 -96.3225      47 -96.6751      48 -96.3252      49 -96.5021      50 -96.4679
      51 -96.4076      52 -96.5886      53 -96.5259      54 -96.8793      55 -14.2697
      56 -14.1325      57 -14.1907      58 -14.0797      59 -80.0385      60 -79.9709
      61 -80.0324      62 -80.0189      63-110.4658      64-110.5962      65-110.5144
      66-110.7505      67-110.4667      68-110.6114      69-110.6572      70-110.3227
      71-110.5098      72-110.6045      73-110.6169      74-110.4889      75-110.8413
      76-110.4833      77-110.5716      78-110.4883      79-110.2589      80-110.5500
      81 -42.5272      82 -76.6554      83 -76.6078      84 -76.1686      85 -76.7295
      86 -76.6498      87 -76.2094      88 -92.1997      89 -92.4852      90 -92.4544
```

The point-charge model gives +0.144 eV for the images. Beyond 6.66 Å the 46 far atoms' potentials differ from the model's by +0.017 V, with a scatter of 0.027 V. So E_corr = 0.144 − (+1)(0.017) = +0.127 eV.

E_defect − E_perfect = −1451.5924 − (−1470.9665) = 19.374 eV.

With the second sampling of k the same atoms gave this.

```
   1 F= -.14516010E+04 E0= -.14516010E+04  d E =-.147849E-12
```

There the difference is −1451.6010 − (−1470.9708) = 19.370 eV. The error bar is √(0.004² + 0.027² + 0.002²), which is rounded to 0.03 eV.

Against the pure elements, with E_F = 0, E_f = 19.374 + (0.127) + (−52.817) − (−26.196) + (+1)(1.057) = −6.06 ± 0.03 eV. It becomes −6.06 + (−1.55) − (−6.63) = −0.98 eV when fixed by the rival phases.

##### Charge 0

VASP printed this energy after each step of the relaxation, in eV, and then these last iterations.

```
   1 F= -.14476328E+04 E0= -.14476316E+04  d E =-.233358E-02  mag=     0.9644
   1 F= -.14478962E+04 E0= -.14478962E+04  d E =-.144790E+04  mag=     0.9993
   2 F= -.14480327E+04 E0= -.14480327E+04  d E =-.144803E+04  mag=     1.0003
   3 F= -.14480557E+04 E0= -.14480557E+04  d E =-.144806E+04  mag=     1.0003
   4 F= -.14480756E+04 E0= -.14480756E+04  d E =-.144808E+04  mag=     0.9992
   5 F= -.14480943E+04 E0= -.14480943E+04  d E =-.144809E+04  mag=     1.0000
   6 F= -.14481062E+04 E0= -.14481062E+04  d E =-.144811E+04  mag=     1.0002
   7 F= -.14481221E+04 E0= -.14481221E+04  d E =-.144812E+04  mag=     1.0006
   8 F= -.14481280E+04 E0= -.14481280E+04  d E =-.144813E+04  mag=     1.0000
   9 F= -.14481369E+04 E0= -.14481369E+04  d E =-.144814E+04  mag=     1.0000
  10 F= -.14481419E+04 E0= -.14481419E+04  d E =-.144814E+04  mag=     0.9999
  11 F= -.14481458E+04 E0= -.14481458E+04  d E =-.144815E+04  mag=     1.0001
  12 F= -.14481480E+04 E0= -.14481480E+04  d E =-.144815E+04  mag=     1.0000
  13 F= -.14481526E+04 E0= -.14481526E+04  d E =-.144815E+04  mag=     1.0000
  14 F= -.14481540E+04 E0= -.14481540E+04  d E =-.144815E+04  mag=     1.0000
   1 F= -.14481558E+04 E0= -.14481558E+04  d E =-.232103E-12  mag=     1.0000
   1 F= -.14480677E+04 E0= -.14480677E+04  d E =-.589462E-11  mag=     1.0000
   1 F= -.14481574E+04 E0= -.14481574E+04  d E =-.817452E-14  mag=     1.0000

       N       E                     dE             d eps       ncg     rms          rms(c)
...
DAV:  10    -0.144815813558E+04    0.31277E-02   -0.68498E-02  2248   0.556E-01    0.703E-01
DAV:  11    -0.144815967940E+04   -0.15438E-02   -0.36973E-02  1840   0.296E-01    0.565E-01
DAV:  12    -0.144815823558E+04    0.14438E-02   -0.87677E-03  2008   0.163E-01    0.308E-01
DAV:  13    -0.144815791267E+04    0.32291E-03   -0.12227E-03  1568   0.909E-02    0.220E-01
DAV:  14    -0.144815730248E+04    0.61019E-03   -0.23024E-03  1848   0.127E-01    0.126E-01
DAV:  15    -0.144815741556E+04   -0.11308E-03   -0.16042E-03  1592   0.628E-02
   1 F= -.14481574E+04 E0= -.14481574E+04  d E =-.817452E-14  mag=     1.0000

  free  energy   TOTEN  =     -1448.15741556 eV
  energy  without entropy=    -1448.15741556  energy(sigma->0) =    -1448.15741556
```

It has 1 electron more than the nominal charges would give. It started from PET-MAD's structure, with the bonds round one or two ions bent to hold the extra charge, slightly shaken. In 18 steps F fell by 0.52 eV, E0 ended at −1448.1574 eV, and the largest force ended at 0.024 eV/Å. The cell's moment is 1.00 μB. The relaxation and the second sampling of k took 83 min of wall time on 16 CPU cores.

Its atoms are Cl 1 to 54, K 55 to 58, Ag 59 to 62, Sn 63 to 80, Ba 81, Au 82 to 87 and Tl 88 to 90. These are the relaxed atoms nearest to the defect, and any others that moved far or hold much spin, with the moments that VASP found in their spheres.

| Atom | From the defect (Å) | Offset x, y, z (Å) | Moved (Å) | Moment (μB) |
|---|---|---|---|---|
| Ba81 (the defect's) | 0.00 | 0.00 0.00 0.00 | 0.08 | 0.00 |
| Cl23 | 3.11 | −2.16 1.18 1.90 | 0.06 | 0.00 |
| Cl42 | 3.12 | 1.30 −2.18 −1.82 | 0.07 | 0.00 |
| Cl49 | 3.14 | −2.23 −1.73 −1.37 | 0.25 | 0.03 |
| Cl29 | 3.16 | 2.88 1.06 −0.75 | 0.26 | 0.03 |
| Cl16 | 3.18 | 1.75 −1.79 1.97 | 0.03 | 0.00 |
| Cl1 | 3.21 | −0.02 3.16 −0.58 | 0.21 | 0.01 |
| Cl30 | 3.33 | 1.40 1.92 2.34 | 0.15 | 0.01 |
| Cl39 | 3.40 | −0.55 0.55 −3.31 | 0.14 | 0.00 |
| Cl21 | 3.74 | −2.01 −2.43 2.02 | 0.29 | 0.01 |
| Sn72 | 4.13 | 2.43 3.30 0.47 | 0.10 | 0.07 |
| Cl36 | 4.16 | −3.35 1.87 −1.61 | 0.05 | 0.00 |
| Ag62 | 4.41 | −1.68 3.73 1.64 | 0.16 | 0.00 |
| Sn70 | 4.57 | −4.45 0.39 0.95 | 0.08 | 0.00 |
| Cl47 | 4.98 | −0.68 −4.92 −0.30 | 0.36 | 0.04 |
| Au85 | 6.73 | 2.94 6.03 0.54 | 0.05 | 0.13 |
| Sn67 | 7.13 | 1.00 6.94 −1.29 | 0.41 | 0.06 |
| Cl15 | 8.79 | −0.74 8.51 −2.07 | 0.44 | 0.04 |

VASP's levels round the last filled one were these, in eV.

```
 spin component 1
 k-point     1 :       0.2300    0.2700    0.2920
  band No.  band energies     occupation
    404       1.0484      1.00000
    405       1.0885      1.00000
    406       1.1369      1.00000
    407       1.2485      1.00000
    408       1.3262      1.00000
    409       3.0809      1.00000
    410       3.7013      0.00000
    411       3.8156      0.00000
    412       3.8400      0.00000
    413       4.0728      0.00000
    414       4.1538      0.00000
    415       4.4950      0.00000
 spin component 2
 k-point     1 :       0.2300    0.2700    0.2920
  band No.  band energies     occupation
    403       1.0142      1.00000
    404       1.0734      1.00000
    405       1.1087      1.00000
    406       1.1562      1.00000
    407       1.2600      1.00000
    408       1.3858      1.00000
    409       3.3634      0.00000
    410       3.7106      0.00000
    411       3.8310      0.00000
    412       3.8500      0.00000
    413       4.0851      0.00000
    414       4.1575      0.00000
```

The mean potential at the atoms differs from the perfect cell's so that −0.026 eV is added to each, and the perfect cell's highest filled level, 1.335 eV, is taken away. The shares are from VASP's projections on the atoms.

| Spin | Band | Level (eV) | Filling | Atoms spanned | Largest shares |
|---|---|---|---|---|---|
| up | 409 | 1.72 | 1.00 | 11.1 | Au85 18%, Sn77 13%, Sn69 10% |
| up | 410 | 2.34 | 0.00 | 28.2 | Sn66 8%, Au84 7%, Au82 6% |
| down | 408 | 0.02 | 1.00 | 20.6 | Au85 13%, Sn67 10%, Sn77 8% |
| down | 409 | 2.00 | 0.00 | 11.9 | Au85 18%, Sn77 12%, Sn69 11% |

E_defect − E_perfect = −1448.1574 − (−1470.9665) = 22.809 eV.

With the second sampling of k the same atoms gave this.

```
   1 F= -.14481615E+04 E0= -.14481615E+04  d E =-.361536E-11  mag=     1.0000
```

There the difference is −1448.1615 − (−1470.9708) = 22.809 eV. The error bar is √(0.000² + 0.001²), which is rounded to 0.01 eV.

Against the pure elements, with E_F = 0, E_f = 22.809 + (−52.817) − (−26.196) = −3.81 ± 0.01 eV. It becomes −3.81 + (−1.55) − (−6.63) = 1.27 eV when fixed by the rival phases.

##### Charge −1

VASP printed this energy after each step of the relaxation, in eV, and then these last iterations.

```
   1 F= -.14447126E+04 E0= -.14447126E+04  d E =-.116692E-06
   1 F= -.14449909E+04 E0= -.14449909E+04  d E =-.144499E+04
   2 F= -.14450524E+04 E0= -.14450524E+04  d E =-.144505E+04
   3 F= -.14450949E+04 E0= -.14450949E+04  d E =-.144509E+04
   4 F= -.14451184E+04 E0= -.14451184E+04  d E =-.144512E+04
   5 F= -.14451329E+04 E0= -.14451329E+04  d E =-.144513E+04
   6 F= -.14451417E+04 E0= -.14451417E+04  d E =-.144514E+04
   7 F= -.14451473E+04 E0= -.14451473E+04  d E =-.144515E+04
   8 F= -.14451517E+04 E0= -.14451517E+04  d E =-.144515E+04
   9 F= -.14451556E+04 E0= -.14451556E+04  d E =-.144516E+04
  10 F= -.14451581E+04 E0= -.14451581E+04  d E =-.144516E+04
   1 F= -.14451603E+04 E0= -.14451603E+04  d E =-.415818E-35
   1 F= -.14451588E+04 E0= -.14451588E+04  d E =-.199389E-26

       N       E                     dE             d eps       ncg     rms          rms(c)
...
DAV:   7    -0.144516226748E+04    0.13451E-01   -0.12892E-01   984   0.518E-01    0.717E-01
DAV:   8    -0.144516023557E+04    0.20319E-02   -0.14764E-02   920   0.266E-01    0.686E-01
DAV:   9    -0.144515859471E+04    0.16409E-02   -0.11544E-02   800   0.154E-01    0.295E-01
DAV:  10    -0.144515870028E+04   -0.10557E-03   -0.22196E-03   888   0.882E-02    0.212E-01
DAV:  11    -0.144515869505E+04    0.52363E-05   -0.31818E-03   944   0.979E-02    0.919E-02
DAV:  12    -0.144515875482E+04   -0.59779E-04   -0.10222E-03   776   0.518E-02
   1 F= -.14451588E+04 E0= -.14451588E+04  d E =-.199389E-26

  free  energy   TOTEN  =     -1445.15875482 eV
  energy  without entropy=    -1445.15875482  energy(sigma->0) =    -1445.15875482
```

It has 2 electrons more than the nominal charges would give. It started from the neutral state's atoms. In 13 steps F fell by 0.45 eV, E0 ended at −1445.1588 eV, and the largest force ended at 0.059 eV/Å. Its electrons are even in number, and this run had no unpaired spins. The relaxation and the second sampling of k took 39 min of wall time on 16 CPU cores.

Its atoms are Cl 1 to 54, K 55 to 58, Ag 59 to 62, Sn 63 to 80, Ba 81, Au 82 to 87 and Tl 88 to 90. These are the relaxed atoms nearest to the defect, and any others that moved far.

| Atom | From the defect (Å) | Offset x, y, z (Å) | Moved (Å) |
|---|---|---|---|
| Ba81 (the defect's) | 0.00 | 0.00 0.00 0.00 | 0.07 |
| Cl49 | 3.11 | −2.26 −1.71 −1.29 | 0.27 |
| Cl42 | 3.12 | 1.36 −2.16 −1.80 | 0.15 |
| Cl23 | 3.12 | −2.12 1.17 1.97 | 0.08 |
| Cl29 | 3.14 | 2.96 0.88 −0.57 | 0.46 |
| Cl1 | 3.18 | 0.02 3.12 −0.60 | 0.27 |
| Cl16 | 3.23 | 1.67 −1.87 2.03 | 0.11 |
| Cl39 | 3.35 | −0.44 0.52 −3.28 | 0.22 |
| Cl30 | 3.36 | 1.30 1.94 2.42 | 0.22 |
| Cl21 | 3.94 | −2.28 −2.45 2.09 | 0.45 |
| Cl36 | 4.10 | −3.33 1.82 −1.54 | 0.09 |
| Sn72 | 4.14 | 2.48 3.27 0.52 | 0.16 |
| Ag62 | 4.29 | −1.41 3.68 1.71 | 0.37 |
| Sn70 | 4.57 | −4.43 0.33 1.11 | 0.14 |
| Sn69 | 4.69 | −2.75 −3.80 0.01 | 0.40 |
| Cl47 | 4.80 | −0.32 −4.78 −0.14 | 0.72 |
| Au87 | 5.15 | 3.74 −0.14 −3.53 | 0.31 |
| Cl31 | 6.16 | 0.01 5.32 3.10 | 0.41 |
| Cl17 | 6.32 | −5.76 −1.87 −1.80 | 0.52 |
| Sn67 | 7.06 | 0.62 6.94 −1.14 | 0.80 |
| Sn77 | 7.78 | 1.82 7.06 2.72 | 0.50 |
| Cl45 | 7.80 | 3.81 1.01 −6.73 | 0.52 |
| Cl43 | 8.57 | −8.22 −1.69 1.72 | 0.44 |
| Cl15 | 9.04 | −0.85 8.72 −2.24 | 0.79 |

VASP's levels round the last filled one were these, in eV.

```
 k-point     1 :       0.2300    0.2700    0.2920
  band No.  band energies     occupation
    404       1.0864      2.00000
    405       1.1516      2.00000
    406       1.2220      2.00000
    407       1.2664      2.00000
    408       1.4123      2.00000
    409       2.6716      2.00000
    410       3.6794      0.00000
    411       3.7585      0.00000
    412       3.8250      0.00000
    413       4.0011      0.00000
    414       4.1253      0.00000
    415       4.4974      0.00000
```

The mean potential at the atoms differs from the perfect cell's so that −0.052 eV is added to each, and the perfect cell's highest filled level, 1.335 eV, is taken away. The shares are from VASP's projections on the atoms.

| Band | Level (eV) | Filling | Atoms spanned | Largest shares |
|---|---|---|---|---|
| 409 | 1.28 | 1.00 | 10.7 | Au85 19%, Sn77 14%, Sn67 10% |
| 410 | 2.29 | 0.00 | 29.4 | Au84 7%, Sn66 7%, Au82 6% |

VASP's potentials at the atoms were these, in eV.

```
       1 -96.3389       2 -96.6812       3 -96.3416       4 -96.5935       5 -96.8154
       6 -96.8336       7 -96.4233       8 -96.5413       9 -96.6617      10 -96.4854
      11 -96.5495      12 -96.4618      13 -96.2794      14 -95.9013      15 -95.8267
      16 -96.6708      17 -96.2116      18 -96.8289      19 -96.5191      20 -96.6530
      21 -96.1501      22 -96.3825      23 -96.5919      24 -96.4784      25 -96.6586
      26 -96.5402      27 -96.7741      28 -96.3264      29 -96.2945      30 -96.2222
      31 -96.1206      32 -96.7310      33 -96.7869      34 -96.4800      35 -96.4744
      36 -96.5237      37 -96.6163      38 -96.5723      39 -96.4933      40 -96.3973
      41 -96.5948      42 -96.5903      43 -96.1073      44 -96.8731      45 -95.8206
      46 -96.3778      47 -96.2139      48 -96.4966      49 -96.0790      50 -96.5485
      51 -96.5130      52 -96.5736      53 -96.6381      54 -96.9948      55 -14.3308
      56 -14.0942      57 -14.4553      58 -14.1778      59 -80.1497      60 -80.0246
      61 -80.1103      62 -79.9981      63-110.5166      64-110.7441      65-110.6064
      66-110.7269      67-109.7406      68-110.7424      69-110.0326      70-110.3932
      71-110.5746      72-110.1921      73-110.6311      74-110.5526      75-110.7949
      76-110.6212      77-109.8064      78-110.6437      79-110.3719      80-110.6989
      81 -42.4253      82 -76.7706      83 -76.6346      84 -76.0526      85 -75.7522
      86 -76.6273      87 -76.2647      88 -92.1847      89 -92.4833      90 -92.4125
```

The point-charge model gives +0.144 eV for the images. Beyond 6.66 Å the 45 far atoms' potentials differ from the model's by −0.136 V, with a scatter of 0.274 V. So E_corr = 0.144 − (−1)(−0.136) = +0.008 eV.

E_defect − E_perfect = −1445.1588 − (−1470.9665) = 25.808 eV.

With the second sampling of k the same atoms gave this.

```
   1 F= -.14451629E+04 E0= -.14451629E+04  d E =-.995220E-34
```

There the difference is −1445.1629 − (−1470.9708) = 25.808 eV. The error bar is √(0.000² + 0.274² + 0.005²), which is rounded to 0.28 eV.

Against the pure elements, with E_F = 0, E_f = 25.808 + (0.008) + (−52.817) − (−26.196) + (−1)(1.057) = −1.86 ± 0.28 eV. It becomes −1.86 + (−1.55) − (−6.63) = 3.22 eV when fixed by the rival phases.

##### Charge −1, another start, with two parallel spins

VASP printed this energy after each step of the relaxation, in eV, and then these last iterations.

```
   1 F= -.14444331E+04 E0= -.14444330E+04  d E =-.111062E-04  mag=     2.0000
   1 F= -.14445441E+04 E0= -.14445441E+04  d E =-.144454E+04  mag=     2.0000
   2 F= -.14445783E+04 E0= -.14445783E+04  d E =-.144458E+04  mag=     2.0000
   3 F= -.14446026E+04 E0= -.14446026E+04  d E =-.144460E+04  mag=     2.0000
   4 F= -.14446191E+04 E0= -.14446191E+04  d E =-.144462E+04  mag=     2.0000
   5 F= -.14446279E+04 E0= -.14446279E+04  d E =-.144463E+04  mag=     2.0000
   6 F= -.14445069E+04 E0= -.14445069E+04  d E =-.144451E+04  mag=     2.0000
   7 F= -.14446446E+04 E0= -.14446446E+04  d E =-.144464E+04  mag=     2.0000
   8 F= -.14445929E+04 E0= -.14445929E+04  d E =-.144459E+04  mag=     2.0000
   9 F= -.14446672E+04 E0= -.14446672E+04  d E =-.144467E+04  mag=     2.0000
  10 F= -.14446000E+04 E0= -.14446000E+04  d E =-.144460E+04  mag=     2.0000
  11 F= -.14446886E+04 E0= -.14446886E+04  d E =-.144469E+04  mag=     2.0000
  12 F= -.14447007E+04 E0= -.14447007E+04  d E =-.144470E+04  mag=     2.0000
  13 F= -.14447112E+04 E0= -.14447112E+04  d E =-.144471E+04  mag=     2.0000
  14 F= -.14447234E+04 E0= -.14447234E+04  d E =-.144472E+04  mag=     2.0000
  15 F= -.14447255E+04 E0= -.14447255E+04  d E =-.144473E+04  mag=     2.0000
  16 F= -.14447287E+04 E0= -.14447287E+04  d E =-.144473E+04  mag=     2.0000
  17 F= -.14447286E+04 E0= -.14447286E+04  d E =-.144473E+04  mag=     2.0000
  18 F= -.14447308E+04 E0= -.14447308E+04  d E =-.144473E+04  mag=     2.0000
   1 F= -.14447316E+04 E0= -.14447316E+04  d E =-.411673E-12  mag=     2.0000

       N       E                     dE             d eps       ncg     rms          rms(c)
...
DAV:   3    -0.144473078503E+04    0.87167E-01   -0.37770E-01  1896   0.983E-01    0.119E+00
DAV:   4    -0.144473324701E+04   -0.24620E-02   -0.16311E-01  2240   0.668E-01    0.816E-01
DAV:   5    -0.144473378133E+04   -0.53432E-03   -0.21543E-02  1832   0.247E-01    0.564E-01
DAV:   6    -0.144473234432E+04    0.14370E-02   -0.33797E-03  1688   0.125E-01    0.274E-01
DAV:   7    -0.144473171177E+04    0.63254E-03   -0.33930E-03  1624   0.988E-02    0.114E-01
DAV:   8    -0.144473157498E+04    0.13679E-03   -0.55724E-04  1104   0.580E-02
   1 F= -.14447316E+04 E0= -.14447316E+04  d E =-.411673E-12  mag=     2.0000

  free  energy   TOTEN  =     -1444.73157498 eV
  energy  without entropy=    -1444.73157498  energy(sigma->0) =    -1444.73157498
```

It has 2 electrons more than the nominal charges would give. It started from the neutral state's atoms. In 20 steps F fell by 0.30 eV, E0 ended at −1444.7316 eV, and the largest force ended at 0.039 eV/Å. The cell's moment was held at 2.00 μB. The relaxation and the second sampling of k took 41 min of wall time on 16 CPU cores.

Its atoms are Cl 1 to 54, K 55 to 58, Ag 59 to 62, Sn 63 to 80, Ba 81, Au 82 to 87 and Tl 88 to 90. These are the relaxed atoms nearest to the defect, and any others that moved far or hold much spin, with the moments that VASP found in their spheres.

| Atom | From the defect (Å) | Offset x, y, z (Å) | Moved (Å) | Moment (μB) |
|---|---|---|---|---|
| Ba81 (the defect's) | 0.00 | 0.00 0.00 0.00 | 0.08 | 0.00 |
| Cl42 | 3.07 | 1.19 −2.02 −1.98 | 0.29 | 0.03 |
| Cl23 | 3.11 | −2.11 1.23 1.92 | 0.09 | 0.00 |
| Cl16 | 3.11 | 1.69 −1.78 1.91 | 0.10 | 0.02 |
| Cl49 | 3.15 | −2.25 −1.72 −1.37 | 0.27 | 0.03 |
| Cl29 | 3.18 | 2.93 1.03 −0.68 | 0.30 | 0.03 |
| Cl1 | 3.18 | 0.08 3.12 −0.60 | 0.25 | 0.01 |
| Cl30 | 3.39 | 1.45 1.93 2.37 | 0.13 | 0.01 |
| Cl39 | 3.45 | −0.55 0.62 −3.34 | 0.13 | 0.00 |
| Cl21 | 3.76 | −2.10 −2.38 2.02 | 0.37 | 0.01 |
| Cl36 | 4.11 | −3.30 1.89 −1.56 | 0.07 | 0.00 |
| Sn72 | 4.15 | 2.50 3.28 0.51 | 0.13 | 0.07 |
| Ag62 | 4.42 | −1.71 3.77 1.54 | 0.11 | 0.01 |
| Sn70 | 4.54 | −4.41 0.43 0.96 | 0.07 | 0.00 |
| Sn76 | 4.89 | 3.01 −3.61 −1.34 | 0.34 | 0.06 |
| Cl47 | 4.93 | −0.63 −4.88 −0.23 | 0.38 | 0.04 |
| Sn68 | 5.60 | 3.44 −3.48 2.73 | 0.23 | 0.12 |
| Cl20 | 6.05 | −2.43 5.53 −0.23 | 0.45 | 0.04 |
| Cl17 | 6.20 | −5.57 −1.86 −1.97 | 0.34 | 0.00 |
| Au82 | 6.58 | 4.89 −4.36 0.61 | 0.08 | 0.12 |
| Au85 | 6.72 | 2.95 6.01 0.54 | 0.07 | 0.13 |
| Cl18 | 6.94 | 3.52 −2.80 5.29 | 0.32 | 0.06 |
| Sn67 | 7.09 | 0.95 6.91 −1.25 | 0.49 | 0.07 |
| Sn77 | 7.61 | 1.61 6.93 2.71 | 0.24 | 0.10 |
| Cl15 | 8.77 | −0.75 8.49 −2.06 | 0.44 | 0.04 |

VASP's levels round the last filled one were these, in eV.

```
 spin component 1
 k-point     1 :       0.2300    0.2700    0.2920
  band No.  band energies     occupation
    405       1.0985      1.00000
    406       1.1610      1.00000
    407       1.2531      1.00000
    408       1.3142      1.00000
    409       3.0110      1.00000
    410       3.0733      1.00000
    411       3.7086      0.00000
    412       3.7563      0.00000
    413       4.0280      0.00000
    414       4.0775      0.00000
    415       4.4633      0.00000
    416       4.5461      0.00000
 spin component 2
 k-point     1 :       0.2300    0.2700    0.2920
  band No.  band energies     occupation
    403       1.0346      1.00000
    404       1.0866      1.00000
    405       1.1364      1.00000
    406       1.2086      1.00000
    407       1.3080      1.00000
    408       1.3775      1.00000
    409       3.3015      0.00000
    410       3.3767      0.00000
    411       3.7460      0.00000
    412       3.7824      0.00000
    413       4.0400      0.00000
    414       4.0933      0.00000
```

The mean potential at the atoms differs from the perfect cell's so that −0.055 eV is added to each, and the perfect cell's highest filled level, 1.335 eV, is taken away. The shares are from VASP's projections on the atoms.

| Spin | Band | Level (eV) | Filling | Atoms spanned | Largest shares |
|---|---|---|---|---|---|
| up | 409 | 1.62 | 1.00 | 11.4 | Au85 18%, Sn77 13%, Sn69 10% |
| up | 410 | 1.68 | 1.00 | 11.2 | Au82 17%, Sn68 15%, Sn78 10% |
| up | 411 | 2.32 | 0.00 | 22.2 | Au84 10%, Sn66 10%, Au83 6% |
| down | 408 | −0.01 | 1.00 | 33.9 | Au85 8%, Sn67 6%, Au82 5% |
| down | 409 | 1.91 | 0.00 | 11.9 | Au85 18%, Sn77 12%, Sn69 11% |
| down | 410 | 1.99 | 0.00 | 12.5 | Au82 17%, Sn68 13%, Sn78 11% |

VASP's potentials at the atoms were these, in eV.

```
       1 -96.3402       2 -96.4753       3 -96.2120       4 -96.3516       5 -96.8138
       6 -96.8046       7 -96.4472       8 -96.5340       9 -96.6058      10 -96.5728
      11 -96.5941      12 -96.4796      13 -96.2934      14 -96.2142      15 -96.1219
      16 -96.3673      17 -96.5143      18 -96.2533      19 -96.4666      20 -96.4689
      21 -96.4039      22 -96.1237      23 -96.6047      24 -96.5005      25 -96.6276
      26 -96.5900      27 -96.8784      28 -96.3261      29 -96.4900      30 -96.3233
      31 -96.3227      32 -96.7715      33 -96.8067      34 -96.4521      35 -96.4731
      36 -96.6211      37 -96.6013      38 -96.5974      39 -96.6641      40 -96.3343
      41 -96.2878      42 -96.2729      43 -96.2693      44 -96.5515      45 -96.2792
      46 -96.4151      47 -96.4801      48 -96.1840      49 -96.3245      50 -96.4917
      51 -96.4815      52 -96.6364      53 -96.6091      54 -96.9274      55 -14.4437
      56 -14.1518      57 -14.3251      58 -14.1621      59 -80.1369      60 -79.9955
      61 -80.1214      62 -80.0109      63-110.2763      64-110.6987      65-110.5940
      66-110.7651      67-110.1252      68-110.2458      69-110.3847      70-110.4150
      71-110.6290      72-110.3762      73-110.6707      74-110.5766      75-110.8367
      76-110.2317      77-110.1967      78-110.2486      79-110.3585      80-110.6510
      81 -42.3871      82 -76.1971      83 -76.6478      84 -76.1385      85 -76.1827
      86 -76.6446      87 -76.2155      88 -92.1459      89 -92.4685      90 -92.4421
```

The point-charge model gives +0.144 eV for the images. Beyond 6.66 Å the 45 far atoms' potentials differ from the model's by −0.126 V, with a scatter of 0.153 V. So E_corr = 0.144 − (−1)(−0.126) = +0.018 eV.

E_defect − E_perfect = −1444.7316 − (−1470.9665) = 26.235 eV.

With the second sampling of k the same atoms gave this.

```
   1 F= -.14447266E+04 E0= -.14447266E+04  d E =-.461246E-13  mag=     2.0000
```

There the difference is −1444.7266 − (−1470.9708) = 26.244 eV. The error bar is √(0.009² + 0.153² + 0.002²), which is rounded to 0.16 eV.

Against the pure elements, with E_F = 0, E_f = 26.235 + (0.018) + (−52.817) − (−26.196) + (−1)(1.057) = −1.43 ± 0.16 eV. It becomes −1.43 + (−1.55) − (−6.63) = 3.65 eV when fixed by the rival phases. The first start shown for this charge has a formation energy lower by 0.437 eV, and that one counts.

##### Its transition levels

Its lowest states cross where E_F = (−1.86 − (−6.06))/2 = 2.10 eV, from +1 to −1.

#### The H interstitial, from void 2

##### Charge +1, started as a proton on Cl

VASP printed this energy after each step of the relaxation, in eV, and then these last iterations.

```
   1 F= -.14750732E+04 E0= -.14750732E+04  d E =-.619694E-17
   1 F= -.14756666E+04 E0= -.14756666E+04  d E =-.147567E+04
   2 F= -.14758455E+04 E0= -.14758455E+04  d E =-.147585E+04
   3 F= -.14759893E+04 E0= -.14759893E+04  d E =-.147599E+04
   4 F= -.14760537E+04 E0= -.14760537E+04  d E =-.147605E+04
   5 F= -.14761268E+04 E0= -.14761268E+04  d E =-.147613E+04
   6 F= -.14761689E+04 E0= -.14761689E+04  d E =-.147617E+04
   7 F= -.14761885E+04 E0= -.14761885E+04  d E =-.147619E+04
   8 F= -.14761911E+04 E0= -.14761911E+04  d E =-.147619E+04
   9 F= -.14762364E+04 E0= -.14762364E+04  d E =-.147624E+04
  10 F= -.14762489E+04 E0= -.14762489E+04  d E =-.147625E+04
  11 F= -.14762617E+04 E0= -.14762617E+04  d E =-.147626E+04
  12 F= -.14762670E+04 E0= -.14762670E+04  d E =-.147627E+04
  13 F= -.14762749E+04 E0= -.14762749E+04  d E =-.147627E+04
  14 F= -.14762791E+04 E0= -.14762791E+04  d E =-.147628E+04
  15 F= -.14762833E+04 E0= -.14762833E+04  d E =-.147628E+04
  16 F= -.14762891E+04 E0= -.14762891E+04  d E =-.147629E+04
  17 F= -.14762938E+04 E0= -.14762938E+04  d E =-.147629E+04
  18 F= -.14762960E+04 E0= -.14762960E+04  d E =-.147630E+04
   1 F= -.14762986E+04 E0= -.14762986E+04  d E =-.198254E-33
   1 F= -.14762836E+04 E0= -.14762836E+04  d E =-.781225E-32
   1 F= -.14763031E+04 E0= -.14763031E+04  d E =-.378551E-33

       N       E                     dE             d eps       ncg     rms          rms(c)
...
DAV:   7    -0.147632177982E+04    0.20090E-01   -0.75399E-01   960   0.127E+00    0.158E+00
DAV:   8    -0.147630971298E+04    0.12067E-01   -0.64784E-02   912   0.538E-01    0.142E+00
DAV:   9    -0.147630209731E+04    0.76157E-02   -0.49512E-02   856   0.326E-01    0.602E-01
DAV:  10    -0.147630268197E+04   -0.58466E-03   -0.12956E-02  1064   0.203E-01    0.261E-01
DAV:  11    -0.147630330279E+04   -0.62082E-03   -0.85879E-03   968   0.178E-01    0.211E-01
DAV:  12    -0.147630313967E+04    0.16312E-03   -0.17959E-03   768   0.799E-02
   1 F= -.14763031E+04 E0= -.14763031E+04  d E =-.378551E-33

  free  energy   TOTEN  =     -1476.30313967 eV
  energy  without entropy=    -1476.30313967  energy(sigma->0) =    -1476.30313967
```

At this charge every ion could keep its nominal one. It started from the perfect crystal's positions. In 22 steps F fell by 1.23 eV, E0 ended at −1476.3031 eV, and the largest force ended at 0.040 eV/Å. Its electrons are even in number, and this run had no unpaired spins. The relaxation and the second sampling of k took 33 min of wall time on 16 CPU cores.

Its atoms are H 1, Cl 2 to 55, K 56 to 59, Ag 60 to 63, Sn 64 to 81, Au 82 to 87 and Tl 88 to 91. These are the relaxed atoms nearest to the defect, and any others that moved far.

| Atom | From the defect (Å) | Offset x, y, z (Å) | Moved (Å) |
|---|---|---|---|
| H1 (the defect's) | 0.00 | 0.00 0.00 0.00 |  |
| Cl32 | 1.33 | −0.77 1.08 0.10 | 0.24 |
| Cl31 | 2.01 | 1.05 −1.66 −0.43 | 0.25 |
| Ag63 | 3.03 | −2.67 −0.35 −1.38 | 0.39 |
| Sn73 | 3.14 | 1.94 −0.42 −2.43 | 0.14 |
| Cl33 | 3.36 | 3.01 0.99 1.10 | 0.18 |
| Cl2 | 3.46 | −0.43 −0.49 −3.40 | 0.12 |
| Sn78 | 3.92 | 1.38 3.66 −0.31 | 0.91 |
| Sn74 | 4.02 | 2.16 0.54 3.35 | 0.06 |
| Sn81 | 4.02 | −2.27 −0.66 3.25 | 0.07 |
| Au85 | 4.05 | 2.44 2.24 −2.34 | 0.13 |
| Cl55 | 4.06 | −3.80 −0.24 1.41 | 0.24 |
| Au86 | 4.12 | −0.39 0.95 3.99 | 0.06 |
| Cl24 | 4.16 | −2.75 −2.90 −1.14 | 0.24 |
| Ag62 | 6.29 | −5.93 −1.86 1.00 | 0.45 |
| Cl25 | 6.46 | 2.61 5.91 0.17 | 0.39 |
| Sn71 | 6.46 | −4.86 −3.48 −2.46 | 0.45 |
| Tl91 | 6.71 | −0.96 6.40 1.78 | 0.37 |
| Cl22 | 7.04 | 6.05 3.56 −0.56 | 0.40 |
| Cl50 | 7.40 | −2.77 −5.65 −3.89 | 0.31 |

VASP's levels round the last filled one were these, in eV.

```
 k-point     1 :       0.2300    0.2700    0.2920
  band No.  band energies     occupation
    405       1.0329      2.00000
    406       1.0862      2.00000
    407       1.1181      2.00000
    408       1.1896      2.00000
    409       1.2971      2.00000
    410       1.4082      2.00000
    411       3.7062      0.00000
    412       3.7646      0.00000
    413       3.9260      0.00000
    414       3.9488      0.00000
    415       4.1151      0.00000
    416       4.1604      0.00000
```

The mean potential at the atoms differs from the perfect cell's so that +0.002 eV is added to each, and the perfect cell's highest filled level, 1.335 eV, is taken away. The shares are from VASP's projections on the atoms.

| Band | Level (eV) | Filling | Atoms spanned | Largest shares |
|---|---|---|---|---|
| 410 | 0.08 | 1.00 | 22.7 | Au82 10%, Sn77 9%, Au87 8% |
| 411 | 2.37 | 0.00 | 20 | Au85 12%, Sn78 10%, Sn70 7% |

VASP's potentials at the atoms were these, in eV.

```
       1 -39.2633       2 -96.2318       3 -96.5926       4 -96.3268       5 -96.4934
       6 -96.6886       7 -96.8419       8 -96.3409       9 -96.3322      10 -96.4274
      11 -96.5881      12 -96.5784      13 -96.6016      14 -96.2030      15 -96.5107
      16 -96.4147      17 -96.3850      18 -96.8072      19 -96.6489      20 -96.2926
      21 -96.6354      22 -96.3058      23 -96.2108      24 -96.5262      25 -96.8989
      26 -96.4853      27 -96.5602      28 -96.8066      29 -96.3534      30 -96.6728
      31 -96.6946      32 -97.4801      33 -96.5841      34 -96.7215      35 -96.3471
      36 -96.4844      37 -96.8996      38 -96.6205      39 -96.5784      40 -96.5788
      41 -96.1726      42 -96.3998      43 -96.2901      44 -96.5923      45 -96.5994
      46 -96.7169      47 -96.4150      48 -96.6641      49 -96.3603      50 -96.4144
      51 -96.3930      52 -96.3272      53 -96.7271      54 -96.4751      55 -96.7522
      56 -14.2771      57 -14.1404      58 -14.1818      59 -14.0485      60 -79.9472
      61 -79.9101      62 -80.1759      63 -80.0691      64-110.4420      65-110.6106
      66-110.4269      67-110.7841      68-110.5223      69-110.4832      70-110.5070
      71-110.4650      72-110.5247      73-110.5657      74-110.5604      75-110.6079
      76-110.7756      77-110.3536      78-110.7540      79-110.4786      80-110.1814
      81-110.5132      82 -76.5922      83 -76.5975      84 -76.2741      85 -76.7313
      86 -76.5845      87 -76.1551      88 -92.2576      89 -92.4231      90 -92.1939
      91 -92.5187
```

The point-charge model gives +0.144 eV for the images. Beyond 6.66 Å the 44 far atoms' potentials differ from the model's by +0.019 V, with a scatter of 0.065 V. So E_corr = 0.144 − (+1)(0.019) = +0.125 eV.

E_defect − E_perfect = −1476.3031 − (−1470.9665) = −5.337 eV.

With the second sampling of k the same atoms gave this.

```
   1 F= -.14763050E+04 E0= -.14763050E+04  d E =-.190031E-24
```

There the difference is −1476.3050 − (−1470.9708) = −5.334 eV. The error bar is √(0.002² + 0.065² + 0.003²), which is rounded to 0.07 eV.

Against the pure elements, with E_F = 0, E_f = −5.337 + (0.125) − (−3.397) + (+1)(1.057) = −0.76 ± 0.07 eV. It becomes −0.76 − (−0.13) = −0.62 eV when fixed by the rival phases.

##### Charge +1, another start

VASP printed this energy after each step of the relaxation, in eV, and then these last iterations.

```
   1 F= -.14755366E+04 E0= -.14755366E+04  d E =-.296327E-19
   1 F= -.14754610E+04 E0= -.14754610E+04  d E =-.147546E+04
   2 F= -.14756955E+04 E0= -.14756955E+04  d E =-.147570E+04
   3 F= -.14757804E+04 E0= -.14757804E+04  d E =-.147578E+04
   4 F= -.14758003E+04 E0= -.14758003E+04  d E =-.147580E+04
   5 F= -.14758156E+04 E0= -.14758156E+04  d E =-.147582E+04
   6 F= -.14758284E+04 E0= -.14758284E+04  d E =-.147583E+04
   7 F= -.14758319E+04 E0= -.14758319E+04  d E =-.147583E+04
   8 F= -.14758398E+04 E0= -.14758398E+04  d E =-.147584E+04
   9 F= -.14758432E+04 E0= -.14758432E+04  d E =-.147584E+04
  10 F= -.14758450E+04 E0= -.14758450E+04  d E =-.147584E+04
  11 F= -.14758460E+04 E0= -.14758460E+04  d E =-.147585E+04
  12 F= -.14758478E+04 E0= -.14758478E+04  d E =-.147585E+04
   1 F= -.14758477E+04 E0= -.14758477E+04  d E =-.216275E-30

       N       E                     dE             d eps       ncg     rms          rms(c)
...
DAV:   3    -0.147584507864E+04    0.92298E-01   -0.47126E-01  1024   0.108E+00    0.114E+00
DAV:   4    -0.147584935633E+04   -0.42777E-02   -0.15292E-01  1136   0.656E-01    0.919E-01
DAV:   5    -0.147584962794E+04   -0.27161E-03   -0.14520E-02   920   0.205E-01    0.501E-01
DAV:   6    -0.147584815119E+04    0.14767E-02   -0.28967E-03   792   0.121E-01    0.274E-01
DAV:   7    -0.147584779895E+04    0.35224E-03   -0.34904E-03   776   0.901E-02    0.126E-01
DAV:   8    -0.147584769766E+04    0.10129E-03   -0.43416E-04   496   0.499E-02
   1 F= -.14758477E+04 E0= -.14758477E+04  d E =-.216275E-30

  free  energy   TOTEN  =     -1475.84769766 eV
  energy  without entropy=    -1475.84769766  energy(sigma->0) =    -1475.84769766
```

At this charge every ion could keep its nominal one. It started from PET-MAD's structure, slightly shaken. In 14 steps F fell by 0.31 eV, E0 ended at −1475.8477 eV, and the largest force ended at 0.045 eV/Å. Its electrons are even in number, and this run had no unpaired spins. The relaxation and the second sampling of k took 25 min of wall time on 16 CPU cores.

Its atoms are H 1, Cl 2 to 55, K 56 to 59, Ag 60 to 63, Sn 64 to 81, Au 82 to 87 and Tl 88 to 91. These are the relaxed atoms nearest to the defect, and any others that moved far.

| Atom | From the defect (Å) | Offset x, y, z (Å) | Moved (Å) |
|---|---|---|---|
| H1 (the defect's) | 0.00 | 0.00 0.00 0.00 |  |
| Au86 | 1.60 | −0.17 1.17 1.08 | 0.38 |
| Sn81 | 2.53 | −2.38 −0.19 0.82 | 0.26 |
| Sn74 | 2.72 | 2.43 1.05 0.64 | 0.27 |
| Cl32 | 3.10 | −0.86 1.67 −2.47 | 0.07 |
| Cl54 | 3.13 | −1.95 −2.44 0.18 | 0.29 |
| Cl42 | 3.31 | 0.06 −1.31 3.03 | 0.22 |
| Cl34 | 3.55 | 3.21 −1.20 0.93 | 0.24 |
| Cl31 | 3.56 | 0.99 −1.42 −3.12 | 0.08 |
| Cl33 | 3.77 | 3.15 1.29 −1.62 | 0.16 |
| Cl55 | 3.96 | −3.81 0.50 −0.95 | 0.24 |
| Tl89 | 3.97 | 1.43 −3.59 −0.90 | 0.10 |
| Au87 | 4.21 | 0.86 2.97 2.86 | 0.28 |
| Cl46 | 4.22 | 1.18 4.00 −0.62 | 0.05 |
| Cl41 | 4.65 | −3.78 −0.56 2.65 | 0.34 |
| Cl45 | 4.91 | 2.19 1.29 4.20 | 0.38 |
| K56 | 6.40 | 4.46 4.53 −0.69 | 0.31 |

VASP's levels round the last filled one were these, in eV.

```
 k-point     1 :       0.2300    0.2700    0.2920
  band No.  band energies     occupation
    405       1.0121      2.00000
    406       1.0754      2.00000
    407       1.1361      2.00000
    408       1.2010      2.00000
    409       1.2348      2.00000
    410       1.3633      2.00000
    411       2.9971      0.00000
    412       3.7537      0.00000
    413       3.8296      0.00000
    414       3.9102      0.00000
    415       3.9825      0.00000
    416       4.0628      0.00000
```

The mean potential at the atoms differs from the perfect cell's so that +0.021 eV is added to each, and the perfect cell's highest filled level, 1.335 eV, is taken away. The shares are from VASP's projections on the atoms.

| Band | Level (eV) | Filling | Atoms spanned | Largest shares |
|---|---|---|---|---|
| 410 | 0.05 | 1.00 | 22.8 | Au84 10%, Au85 9%, Sn68 8% |
| 411 | 1.68 | 0.00 | 8.6 | Au86 21%, Sn81 17%, Sn74 14% |

VASP's potentials at the atoms were these, in eV.

```
       1 -37.8487       2 -96.2420       3 -96.5225       4 -96.3045       5 -96.4828
       6 -96.6803       7 -96.7518       8 -96.8460       9 -96.4106      10 -96.5512
      11 -96.5121      12 -96.4768      13 -96.5467      14 -96.1781      15 -96.4098
      16 -96.2727      17 -96.4195      18 -96.6149      19 -96.6743      20 -96.3737
      21 -96.4998      22 -96.2964      23 -96.1870      24 -96.4376      25 -96.4147
      26 -96.4571      27 -96.4814      28 -96.8151      29 -96.2762      30 -96.5456
      31 -96.2717      32 -96.5328      33 -96.9298      34 -97.0368      35 -96.3588
      36 -96.3948      37 -96.4955      38 -96.7880      39 -96.7390      40 -96.7236
      41 -96.7329      42 -96.5480      43 -96.3628      44 -96.4416      45 -96.9466
      46 -96.7388      47 -96.3284      48 -96.5534      49 -96.2670      50 -96.2040
      51 -96.3926      52 -96.4299      53 -96.5519      54 -96.8495      55 -97.0980
      56 -14.2627      57 -14.0868      58 -14.1987      59 -14.1528      60 -80.1177
      61 -79.8969      62 -80.0529      63 -79.9315      64-110.3960      65-110.5739
      66-110.5739      67-110.7198      68-110.3726      69-110.5223      70-110.4425
      71-110.2540      72-110.4941      73-110.3956      74-111.1619      75-110.4628
      76-111.0990      77-110.4966      78-110.5346      79-110.4244      80-110.1993
      81-111.2111      82 -76.6026      83 -76.5837      84 -76.1385      85 -76.5961
      86 -77.9491      87 -76.6997      88 -92.1415      89 -92.5241      90 -92.2062
      91 -92.4664
```

The point-charge model gives +0.144 eV for the images. Beyond 6.66 Å the 48 far atoms' potentials differ from the model's by −0.018 V, with a scatter of 0.028 V. So E_corr = 0.144 − (+1)(−0.018) = +0.162 eV.

E_defect − E_perfect = −1475.8477 − (−1470.9665) = −4.881 eV.

With the second sampling of k the same atoms gave this.

```
   1 F= -.14758538E+04 E0= -.14758538E+04  d E =-.159114E-31
```

There the difference is −1475.8538 − (−1470.9708) = −4.883 eV. The error bar is √(0.002² + 0.028² + 0.001²), which is rounded to 0.03 eV.

Against the pure elements, with E_F = 0, E_f = −4.881 + (0.162) − (−3.397) + (+1)(1.057) = −0.27 ± 0.03 eV. It becomes −0.27 − (−0.13) = −0.13 eV when fixed by the rival phases. The first start shown for this charge has a formation energy lower by 0.492 eV, and that one counts.

##### Charge 0

VASP printed this energy after each step of the relaxation, in eV, and then these last iterations.

```
   1 F= -.14727725E+04 E0= -.14727725E+04  d E =-.241767E-25  mag=     1.0000
   1 F= -.14726355E+04 E0= -.14726355E+04  d E =-.147264E+04  mag=     1.0000
   2 F= -.14728917E+04 E0= -.14728917E+04  d E =-.147289E+04  mag=     1.0000
   3 F= -.14730655E+04 E0= -.14730655E+04  d E =-.147307E+04  mag=     1.0000
   4 F= -.14730917E+04 E0= -.14730917E+04  d E =-.147309E+04  mag=     1.0000
   5 F= -.14731036E+04 E0= -.14731036E+04  d E =-.147310E+04  mag=     1.0000
   6 F= -.14731175E+04 E0= -.14731175E+04  d E =-.147312E+04  mag=     1.0000
   7 F= -.14731239E+04 E0= -.14731239E+04  d E =-.147312E+04  mag=     1.0000
   8 F= -.14731286E+04 E0= -.14731286E+04  d E =-.147313E+04  mag=     1.0000
   9 F= -.14731314E+04 E0= -.14731314E+04  d E =-.147313E+04  mag=     1.0000
  10 F= -.14731332E+04 E0= -.14731332E+04  d E =-.147313E+04  mag=     1.0000
   1 F= -.14731341E+04 E0= -.14731341E+04  d E =-.172528E-16  mag=     1.0000
   1 F= -.14731230E+04 E0= -.14731230E+04  d E =-.407786E-14  mag=     1.0000
   1 F= -.14731343E+04 E0= -.14731343E+04  d E =-.494667E-14  mag=     1.0000

       N       E                     dE             d eps       ncg     rms          rms(c)
...
DAV:   9    -0.147313562958E+04    0.69347E-03   -0.79618E-03  1568   0.126E-01    0.209E-01
DAV:  10    -0.147313476199E+04    0.86760E-03   -0.14766E-03  1632   0.135E-01    0.149E-01
DAV:  11    -0.147313434328E+04    0.41871E-03   -0.47078E-03  2112   0.159E-01    0.113E-01
DAV:  12    -0.147313459421E+04   -0.25093E-03   -0.32374E-03  1536   0.808E-02    0.186E-01
DAV:  13    -0.147313438638E+04    0.20783E-03   -0.36808E-04   928   0.414E-02    0.133E-01
DAV:  14    -0.147313427044E+04    0.11593E-03   -0.89246E-04  1456   0.602E-02
   1 F= -.14731343E+04 E0= -.14731343E+04  d E =-.494667E-14  mag=     1.0000

  free  energy   TOTEN  =     -1473.13427044 eV
  energy  without entropy=    -1473.13427044  energy(sigma->0) =    -1473.13427044
```

It has 1 electron more than the nominal charges would give. It started from PET-MAD's structure, with the bonds round one or two ions bent to hold the extra charge, slightly shaken. In 14 steps F fell by 0.36 eV, E0 ended at −1473.1343 eV, and the largest force ended at 0.031 eV/Å. The cell's moment is 1.00 μB. The relaxation and the second sampling of k took 70 min of wall time on 16 CPU cores.

Its atoms are H 1, Cl 2 to 55, K 56 to 59, Ag 60 to 63, Sn 64 to 81, Au 82 to 87 and Tl 88 to 91. These are the relaxed atoms nearest to the defect, and any others that moved far or hold much spin, with the moments that VASP found in their spheres.

| Atom | From the defect (Å) | Offset x, y, z (Å) | Moved (Å) | Moment (μB) |
|---|---|---|---|---|
| H1 (the defect's) | 0.00 | 0.00 0.00 0.00 |  | 0.06 |
| Au86 | 1.63 | −0.17 1.09 1.20 | 0.44 | 0.15 |
| Sn81 | 2.78 | −2.46 −0.30 1.26 | 0.48 | 0.14 |
| Sn74 | 2.94 | 2.53 1.00 1.13 | 0.40 | 0.08 |
| Cl32 | 3.09 | −1.03 1.71 −2.36 | 0.35 | 0.01 |
| Cl54 | 3.24 | −1.94 −2.55 0.47 | 0.34 | 0.02 |
| Cl31 | 3.44 | 1.00 −1.45 −2.95 | 0.15 | 0.00 |
| Cl33 | 3.58 | 3.15 1.19 −1.23 | 0.17 | 0.00 |
| Cl42 | 3.59 | 0.14 −1.41 3.30 | 0.15 | 0.00 |
| Cl34 | 3.65 | 3.17 −1.37 1.20 | 0.22 | 0.02 |
| Tl89 | 3.82 | 1.25 −3.56 −0.63 | 0.21 | 0.00 |
| Cl55 | 3.88 | −3.81 0.36 −0.67 | 0.28 | 0.03 |
| Cl46 | 4.09 | 1.14 3.90 −0.45 | 0.10 | 0.00 |
| Au87 | 4.20 | 1.01 2.84 2.93 | 0.29 | 0.01 |
| Cl41 | 5.08 | −4.02 −0.99 2.94 | 0.48 | 0.09 |
| Cl8 | 5.34 | 4.53 2.08 1.91 | 0.43 | 0.06 |

VASP's levels round the last filled one were these, in eV.

```
 spin component 1
 k-point     1 :       0.2300    0.2700    0.2920
  band No.  band energies     occupation
    406       1.0265      1.00000
    407       1.1190      1.00000
    408       1.1689      1.00000
    409       1.2435      1.00000
    410       1.3130      1.00000
    411       2.3926      1.00000
    412       3.7272      0.00000
    413       3.7749      0.00000
    414       3.9111      0.00000
    415       3.9285      0.00000
    416       4.1386      0.00000
    417       4.2589      0.00000
 spin component 2
 k-point     1 :       0.2300    0.2700    0.2920
  band No.  band energies     occupation
    405       1.0081      1.00000
    406       1.0312      1.00000
    407       1.1235      1.00000
    408       1.1728      1.00000
    409       1.2587      1.00000
    410       1.3173      1.00000
    411       2.8449      0.00000
    412       3.7400      0.00000
    413       3.7895      0.00000
    414       3.9178      0.00000
    415       3.9418      0.00000
    416       4.1414      0.00000
```

The mean potential at the atoms differs from the perfect cell's so that −0.001 eV is added to each, and the perfect cell's highest filled level, 1.335 eV, is taken away. The shares are from VASP's projections on the atoms.

| Spin | Band | Level (eV) | Filling | Atoms spanned | Largest shares |
|---|---|---|---|---|---|
| up | 411 | 1.06 | 1.00 | 8.6 | Au86 21%, Sn81 18%, Sn74 12% |
| up | 412 | 2.39 | 0.00 | 32.2 | Au87 7%, Sn76 7%, Sn67 5% |
| down | 410 | −0.02 | 1.00 | 26.2 | Au84 9%, Au85 8%, Sn68 7% |
| down | 411 | 1.51 | 0.00 | 8.1 | Au86 22%, Sn81 19%, Sn74 11% |

E_defect − E_perfect = −1473.1343 − (−1470.9665) = −2.168 eV.

With the second sampling of k the same atoms gave this.

```
   1 F= -.14731383E+04 E0= -.14731383E+04  d E =-.103245E-12  mag=     1.0000
```

There the difference is −1473.1383 − (−1470.9708) = −2.168 eV. The error bar is √(0.000² + 0.002²), which is rounded to 0.01 eV.

Against the pure elements, with E_F = 0, E_f = −2.168 − (−3.397) = 1.23 ± 0.01 eV. It becomes 1.23 − (−0.13) = 1.36 eV when fixed by the rival phases.

##### Charge −1

VASP printed this energy after each step of the relaxation, in eV, and then these last iterations.

```
   1 F= -.14692707E+04 E0= -.14692706E+04  d E =-.315158E-03
   1 F= -.14699353E+04 E0= -.14699353E+04  d E =-.146994E+04
   2 F= -.14702797E+04 E0= -.14702797E+04  d E =-.147028E+04
   3 F= -.14702132E+04 E0= -.14702132E+04  d E =-.147021E+04
   4 F= -.14704309E+04 E0= -.14704309E+04  d E =-.147043E+04
   5 F= -.14705091E+04 E0= -.14705091E+04  d E =-.147051E+04
   6 F= -.14705651E+04 E0= -.14705651E+04  d E =-.147057E+04
   7 F= -.14706081E+04 E0= -.14706081E+04  d E =-.147061E+04
   8 F= -.14706415E+04 E0= -.14706415E+04  d E =-.147064E+04
   9 F= -.14706541E+04 E0= -.14706541E+04  d E =-.147065E+04
  10 F= -.14706656E+04 E0= -.14706656E+04  d E =-.147067E+04
  11 F= -.14706754E+04 E0= -.14706754E+04  d E =-.147068E+04
  12 F= -.14706819E+04 E0= -.14706819E+04  d E =-.147068E+04
  13 F= -.14706934E+04 E0= -.14706934E+04  d E =-.147069E+04
  14 F= -.14706999E+04 E0= -.14706999E+04  d E =-.147070E+04
  15 F= -.14707075E+04 E0= -.14707075E+04  d E =-.147071E+04
  16 F= -.14707158E+04 E0= -.14707158E+04  d E =-.147072E+04
  17 F= -.14707231E+04 E0= -.14707231E+04  d E =-.147072E+04
  18 F= -.14707320E+04 E0= -.14707320E+04  d E =-.147073E+04
  19 F= -.14707361E+04 E0= -.14707361E+04  d E =-.147074E+04
  20 F= -.14707410E+04 E0= -.14707410E+04  d E =-.147074E+04
  21 F= -.14707434E+04 E0= -.14707434E+04  d E =-.147074E+04
  22 F= -.14707359E+04 E0= -.14707359E+04  d E =-.147074E+04
  23 F= -.14707454E+04 E0= -.14707454E+04  d E =-.147075E+04
  24 F= -.14707167E+04 E0= -.14707167E+04  d E =-.147072E+04
  25 F= -.14707463E+04 E0= -.14707463E+04  d E =-.147075E+04
   1 F= -.14707465E+04 E0= -.14707465E+04  d E =-.277127E-19

       N       E                     dE             d eps       ncg     rms          rms(c)
...
DAV:   4    -0.147074896921E+04   -0.17738E-01   -0.35316E-01  1096   0.878E-01    0.128E+00
DAV:   5    -0.147075003896E+04   -0.10697E-02   -0.25601E-02   904   0.250E-01    0.833E-01
DAV:   6    -0.147074716966E+04    0.28693E-02   -0.81003E-03   904   0.170E-01    0.404E-01
DAV:   7    -0.147074681479E+04    0.35487E-03   -0.65364E-03   800   0.120E-01    0.195E-01
DAV:   8    -0.147074661232E+04    0.20247E-03   -0.97001E-04   736   0.681E-02    0.159E-01
DAV:   9    -0.147074653927E+04    0.73052E-04   -0.71198E-04   672   0.433E-02
   1 F= -.14707465E+04 E0= -.14707465E+04  d E =-.277127E-19

  free  energy   TOTEN  =     -1470.74653927 eV
  energy  without entropy=    -1470.74653927  energy(sigma->0) =    -1470.74653927
```

It has 2 electrons more than the nominal charges would give. It started from PET-MAD's structure, slightly shaken. In 27 steps F fell by 1.48 eV, E0 ended at −1470.7465 eV, and the largest force ended at 0.021 eV/Å. Its electrons are even in number, and this run had no unpaired spins. The relaxation and the second sampling of k took 60 min of wall time on 16 CPU cores.

Its atoms are H 1, Cl 2 to 55, K 56 to 59, Ag 60 to 63, Sn 64 to 81, Au 82 to 87 and Tl 88 to 91. These are the relaxed atoms nearest to the defect, and any others that moved far.

| Atom | From the defect (Å) | Offset x, y, z (Å) | Moved (Å) |
|---|---|---|---|
| H1 (the defect's) | 0.00 | 0.00 0.00 0.00 |  |
| Au86 | 1.61 | 0.35 0.96 1.24 | 0.69 |
| Sn81 | 3.03 | −2.19 −0.17 2.09 | 1.07 |
| Cl32 | 3.08 | −0.80 1.92 −2.27 | 0.81 |
| Cl54 | 3.17 | −1.74 −2.47 0.96 | 0.71 |
| Tl89 | 3.37 | 1.07 −3.19 −0.14 | 1.02 |
| Cl31 | 3.38 | 1.33 −1.44 −2.75 | 0.36 |
| Sn74 | 3.48 | 3.05 0.82 1.46 | 0.43 |
| Cl55 | 3.48 | −3.45 0.46 −0.05 | 0.68 |
| Cl33 | 3.87 | 3.62 1.04 −0.92 | 0.17 |
| Cl42 | 3.90 | 0.64 −1.42 3.58 | 0.18 |
| Ag63 | 4.00 | −1.44 −0.13 −3.73 | 0.39 |
| Sn76 | 4.05 | −0.80 3.37 2.10 | 0.41 |
| Cl46 | 4.15 | 1.61 3.82 −0.26 | 0.20 |
| Au87 | 4.30 | 1.57 2.56 3.08 | 0.52 |
| Ag62 | 4.74 | −4.34 −1.88 −0.18 | 0.98 |
| Cl41 | 5.37 | −3.94 −1.31 3.40 | 0.90 |
| Cl40 | 5.56 | −2.67 3.24 3.64 | 0.38 |
| Cl8 | 5.87 | 5.17 1.77 2.14 | 0.59 |
| Cl45 | 5.93 | 2.25 1.28 5.34 | 0.43 |
| Cl43 | 6.01 | −1.21 0.34 5.88 | 0.61 |
| Cl17 | 6.13 | 1.83 −5.11 −2.83 | 0.50 |
| Cl44 | 6.17 | 0.41 5.17 −3.36 | 0.70 |
| Cl39 | 6.27 | −0.32 5.71 2.58 | 0.35 |

VASP's levels round the last filled one were these, in eV.

```
 k-point     1 :       0.2300    0.2700    0.2920
  band No.  band energies     occupation
    406       1.0293      2.00000
    407       1.1506      2.00000
    408       1.1912      2.00000
    409       1.2936      2.00000
    410       1.3879      2.00000
    411       1.9392      2.00000
    412       3.6971      0.00000
    413       3.7626      0.00000
    414       3.8928      0.00000
    415       3.9252      0.00000
    416       4.0772      0.00000
    417       4.4468      0.00000
```

The mean potential at the atoms differs from the perfect cell's so that −0.026 eV is added to each, and the perfect cell's highest filled level, 1.335 eV, is taken away. The shares are from VASP's projections on the atoms.

| Band | Level (eV) | Filling | Atoms spanned | Largest shares |
|---|---|---|---|---|
| 411 | 0.58 | 1.00 | 8.9 | Sn81 21%, Au86 19%, Cl41 13% |
| 412 | 2.34 | 0.00 | 17.6 | Sn67 14%, Au84 11%, Au83 8% |

VASP's potentials at the atoms were these, in eV.

```
       1 -35.5205       2 -96.3780       3 -96.5683       4 -96.4192       5 -96.6177
       6 -96.5796       7 -96.6955       8 -96.2876       9 -96.3584      10 -96.4627
      11 -96.6934      12 -96.6372      13 -96.6763      14 -96.3233      15 -96.4691
      16 -96.3850      17 -96.4420      18 -96.7037      19 -96.5851      20 -96.3035
      21 -96.4636      22 -96.4663      23 -96.2457      24 -96.5585      25 -96.5383
      26 -96.5840      27 -96.5599      28 -96.8343      29 -96.3097      30 -96.6410
      31 -96.3533      32 -96.6213      33 -96.5880      34 -96.8809      35 -96.4204
      36 -96.4460      37 -96.5595      38 -96.5931      39 -96.5957      40 -96.5760
      41 -95.5803      42 -96.4766      43 -96.3088      44 -96.5264      45 -96.5275
      46 -96.8002      47 -96.4088      48 -96.5963      49 -96.4125      50 -96.3664
      51 -96.4299      52 -96.3227      53 -96.4658      54 -96.1914      55 -96.1306
      56 -14.2898      57 -14.1959      58 -14.2903      59 -14.1052      60 -80.0773
      61 -80.0280      62 -79.9034      63 -80.0349      64-110.4736      65-110.6299
      66-110.4837      67-110.8918      68-110.4732      69-110.6187      70-110.6023
      71-110.3127      72-110.6289      73-110.4889      74-110.6473      75-110.5787
      76-110.7764      77-110.3717      78-110.6319      79-110.5141      80-110.2368
      81-109.8982      82 -76.6287      83 -76.7147      84 -76.2835      85 -76.7351
      86 -76.3635      87 -76.3906      88 -92.3833      89 -92.6620      90 -92.3919
      91 -92.4450
```

The point-charge model gives +0.144 eV for the images. Beyond 6.66 Å the 45 far atoms' potentials differ from the model's by −0.044 V, with a scatter of 0.058 V. So E_corr = 0.144 − (−1)(−0.044) = +0.100 eV.

E_defect − E_perfect = −1470.7465 − (−1470.9665) = 0.220 eV.

With the second sampling of k the same atoms gave this.

```
   1 F= -.14707483E+04 E0= -.14707483E+04  d E =-.852130E-27
```

There the difference is −1470.7483 − (−1470.9708) = 0.223 eV. The error bar is √(0.003² + 0.058² + 0.004²), which is rounded to 0.06 eV.

Against the pure elements, with E_F = 0, E_f = 0.220 + (0.100) − (−3.397) + (−1)(1.057) = 2.66 ± 0.06 eV. It becomes 2.66 − (−0.13) = 2.79 eV when fixed by the rival phases.

##### Its transition levels

Its lowest states cross where E_F = (2.66 − (−0.76))/2 = 1.71 eV, from +1 to −1.

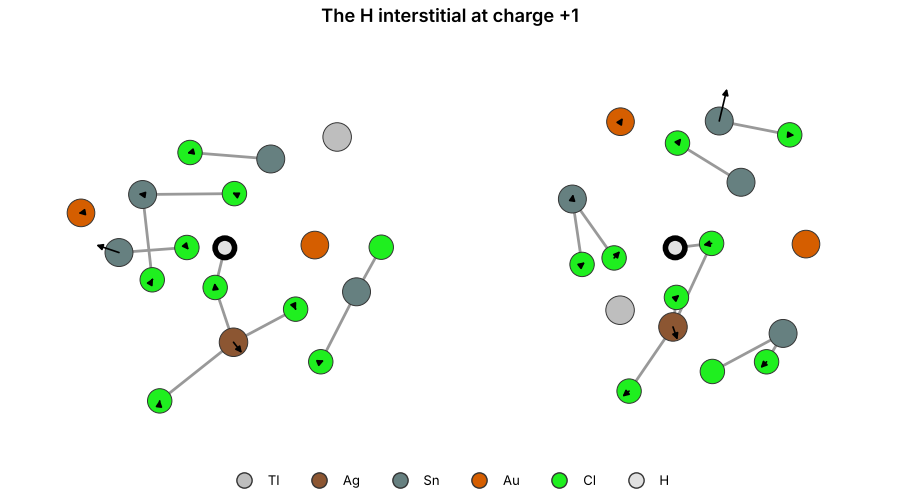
The relaxed atoms within 4.8 Å of the H interstitial at charge +1, in two views. The defect's own atom has a thick black ring. An arrow starts at an atom's new place and shows the move that brought it there, at true scale, where that is over 0.1 Å.

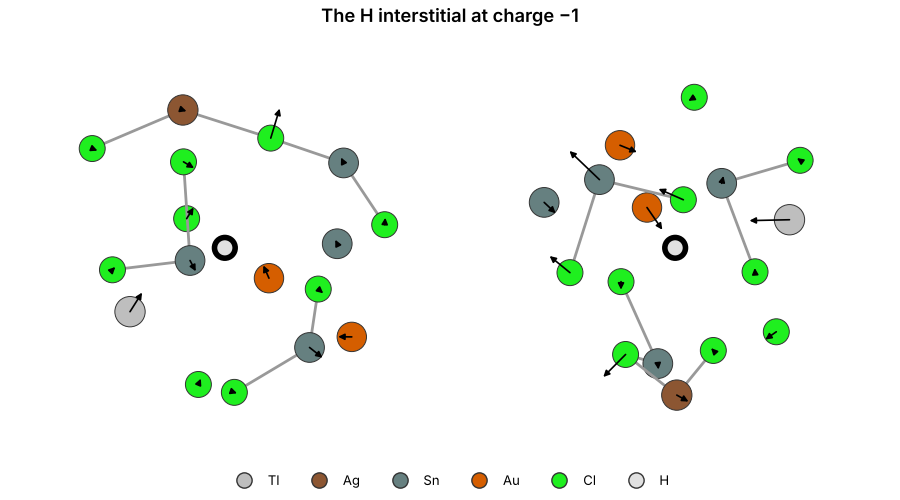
The relaxed atoms within 4.5 Å of the H interstitial at charge −1, in two views. The defect's own atom has a thick black ring. An arrow starts at an atom's new place and shows the move that brought it there, at true scale, where that is over 0.1 Å.

### All the dopants' energies

| Dopant | Charge | fixed by the rival phases (eV) | Error bar (eV) |
|---|---|---|---|
| Ba-on-Au substitute | +1 | 0.25 | 0.10 |
| Ba-on-Au substitute | 0 | 2.24 | 0.01 |
| Ba-on-Au substitute | −1 | 4.09 | 0.22 |
| Ba-on-K substitute | +1 | −0.85 | 0.03 |
| Ba-on-K substitute | 0 | 1.41 | 0.02 |
| Ba-on-K substitute | −1 | 3.34 | 0.18 |
| S-on-Cl substitute | +1 | 0.14 | 0.10 |
| S-on-Cl substitute | 0 | 1.12 | 0.01 |
| S-on-Cl substitute | −1 | 2.11 | 0.05 |
| Sr-on-Ag substitute | +1 | −0.53 | 0.04 |
| Sr-on-Ag substitute | 0 | 1.62 | 0.01 |
| Sr-on-Ag substitute | −1 | 3.58 | 0.19 |
| La-on-Sn substitute | +1 | 0.17 | 0.06 |
| La-on-Sn substitute | 0 | 2.31 | 0.01 |
| La-on-Sn substitute | −1 | 4.09 | 0.27 |
| Ba-on-Tl substitute | +1 | −0.98 | 0.03 |
| Ba-on-Tl substitute | 0 | 1.27 | 0.01 |
| Ba-on-Tl substitute | −1 | 3.22 | 0.28 |
| H interstitial | +1 | −0.62 | 0.07 |
| H interstitial | 0 | 1.36 | 0.01 |
| H interstitial | −1 | 2.79 | 0.06 |

These are for a Fermi level at the valence band's top. A value that stays negative at the crystal's own Fermi level means that the dopant would alloy with it, or form a compound that wasn't counted.

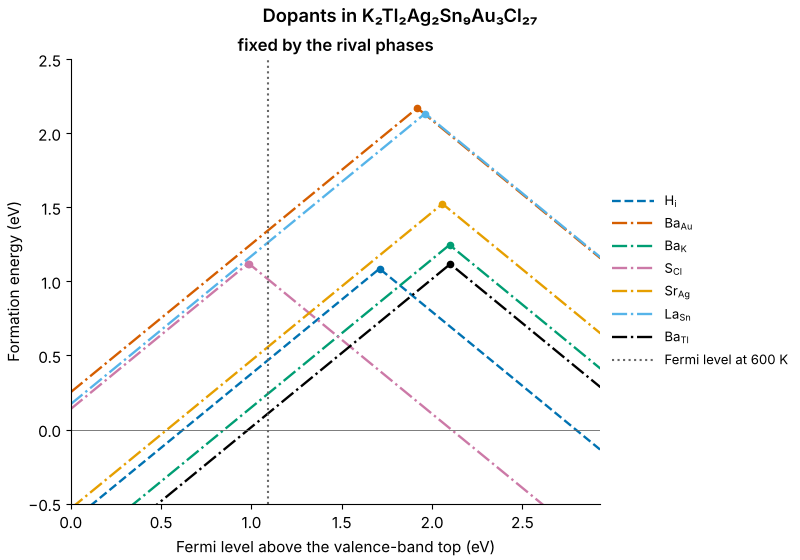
Each dopant's formation energy against the Fermi level, in the lowest of the charge states that gave an energy, at the chemical potentials that the neighbouring phases fix. A line's slope is the charge, and a dot is a transition level. Each dopant is as rich as its element and the binaries that were calculated allow, and its subscript is the site that it takes, or i between the sites. The dotted line is the Fermi level at which the undoped crystal is neutral at 600 K. Lines above 2.5 eV or below −0.5 eV are cut off.

| Dopant | Transition levels (eV above the valence band's top) |
|---|---|
| Ba-on-Au substitute | (+1/−1) at 1.92 ± 0.12 |
| Ba-on-K substitute | (+1/−1) at 2.10 ± 0.09 |
| S-on-Cl substitute | (+1/0) at 0.98 ± 0.10; (0/−1) at 0.99 ± 0.04 |
| Sr-on-Ag substitute | (+1/−1) at 2.06 ± 0.10 |
| La-on-Sn substitute | (+1/−1) at 1.96 ± 0.14 |
| Ba-on-Tl substitute | (+1/−1) at 2.10 ± 0.14 |
| H interstitial | (+1/−1) at 1.71 ± 0.04 |

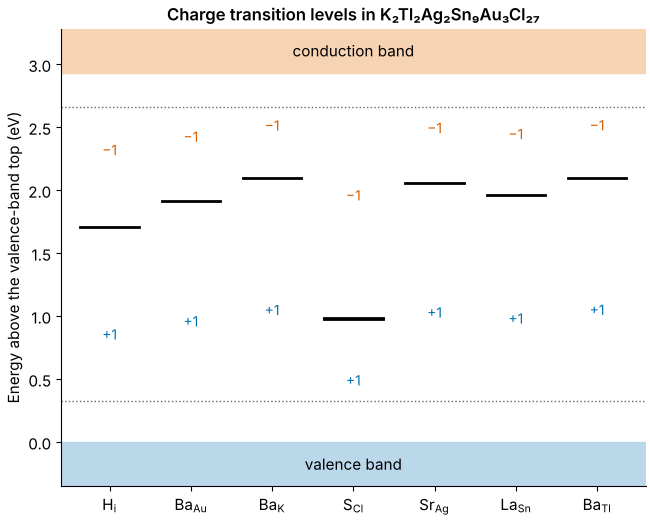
Each dopant's transition levels in the gap, as black bars, with the charge that it takes for a Fermi level between them. Only some charges were tried, so a level can be missing, most of all for a dear defect. One without a bar keeps one of those charges across the gap, and a range too narrow for a label has none. The band edges are HSE06's, and the dotted lines are those of r²SCAN+rVV10.

### What doping would give

For each dopant the neutrality of the crystal was solved again, with 1.0×10¹⁸ of its atoms per cm³ put in whether or not they would dissolve. The native defects reach equilibrium with them at 600 K, and all are then frozen and cooled to 300 K. Where native defects are cheap they take up a dopant's charge, and the carriers stay near the undoped crystal's, which has 3.2×10³ holes and under 1 electrons per cm³ when fixed by the rival phases. Electrons are taken to trap themselves, by 0.36 ± 0.04 eV with HSE06's edge, and those that have aren't counted as free.

| Dopant | Condition | Fermi level at 600 K (eV) | Commonest native defect (cm⁻³) | Fermi level at 300 K (eV) | Free holes (cm⁻³) | Free electrons (cm⁻³) | Self-trapped carriers (cm⁻³) | The sought free carrier, middle 68% of 150 draws from the error bars |
|---|---|---|---|---|---|---|---|---|
| Ba-on-Au substitute | fixed by the rival phases | 1.09 | Ag-on-Au antisite, 6.5×10²⁰ | 1.00 | 3.2×10³ | under 1 | under 1 | electrons, under 1 |
| Ba-on-K substitute | fixed by the rival phases | 1.09 | Ag-on-Au antisite, 6.5×10²⁰ | 1.00 | 3.2×10³ | under 1 | under 1 | electrons, under 1 |
| S-on-Cl substitute | fixed by the rival phases | 1.09 | Ag-on-Au antisite, 6.5×10²⁰ | 1.03 | 8.9×10² | under 1 | under 1 | holes, 1.4×10² to 1.5×10³ |
| Sr-on-Ag substitute | fixed by the rival phases | 1.09 | Ag-on-Au antisite, 6.5×10²⁰ | 1.00 | 3.2×10³ | under 1 | under 1 | electrons, under 1 |
| La-on-Sn substitute | fixed by the rival phases | 1.09 | Ag-on-Au antisite, 6.5×10²⁰ | 1.00 | 3.2×10³ | under 1 | under 1 | electrons, under 1 |
| Ba-on-Tl substitute | fixed by the rival phases | 1.09 | Ag-on-Au antisite, 6.5×10²⁰ | 1.00 | 3.2×10³ | under 1 | under 1 | electrons, under 1 |
| H interstitial | fixed by the rival phases | 1.09 | Ag-on-Au antisite, 6.5×10²⁰ | 1.00 | 3.2×10³ | under 1 | under 1 | electrons, under 1 |

### Limits

Each dopant was tried on one site, from one start for each charge, or from two spin states for a second carrier on an anion or in a d shell, and all of hydrogen's charges started from its neutral structure, with +1 also started as a proton on the one anion nearest to that. One that would rather sit elsewhere, or pair with a native defect, could compensate itself, and that wasn't tested. The error bars leave out the cell's size and the functional.

## Optical transitions of the defects in polymorph S6 of K₂Tl₂Ag₂Sn₉Au₃Cl₂₇

Light moves an electron faster than the atoms can follow. So a defect absorbs at its level's distance from a band plus the energy by which its new charge then relaxes, and emits at that distance less the relaxation of its old one. Each of those relaxation energies needs one charge calculated with the atoms where the other charge had left them.

The supercell of 90 atoms, the settings of VASP's r²SCAN+rVV10, the formation energy and the crystal's chemical potentials are those of the native point defects. There the perfect cell's energy was −1470.9665 eV, and HSE06's band edges gave E_v = 1.057 eV and a gap of 2.93 eV.

In such a cell the atoms screen the old charge q′, and only the electrons screen the new one, q. A unit charge's images cost 0.3738 eV with the electronic permittivity (as DFT gave it for the dielectric response, with principal values of 3.83, 3.98 and 4.17) and 0.1441 eV with the static one, so the relaxed atoms hold a charge p = −q′(1 − 0.1441/0.3738). After Gake, Kumagai, Freysoldt and Oba, the correction is then the old charge's own, less 0.3738(q′ + p)², plus 0.3738(q + p)², less (q + p)C + (q − q′)C′. C is the constant by which the sudden change of potential at the far atoms differs from a point charge's, and C′ is the old charge's such constant, from its table. That point charge is put on the atom with the largest share of the orbital, if that is over a quarter, and otherwise on the defect. A transition's error bar has those two constants' scatter and the two states' change with k. Levels in the gap were taken with common defects first. The list needn't be complete, and some of its defects may be rare.

### The Ag-on-Tl antisite (0/−1)

Among the native defects, the two relaxed states gave these values.

| State | E_defect − E_perfect (eV) | Far atoms' constant (V) | E_corr (eV) | E_f against the pure elements, at E_F = 0 (eV) |
|---|---|---|---|---|
| Ag-on-Tl antisite at 0 | 33.254 | 0.000 | 0.000 | 1.48 |
| Ag-on-Tl antisite at −1 | 36.547 | −0.042 | 0.102 | 3.82 |

At charge 0, with the atoms of charge −1, VASP ended with these iterations and levels, in eV.

```
       N       E                     dE             d eps       ncg     rms          rms(c)
...
DAV:   2    -0.143713687965E+04    0.18053E+00   -0.16008E+00   952   0.395E+00    0.510E+00
DAV:   3    -0.143716971491E+04   -0.32835E-01   -0.51130E-01  1056   0.117E+00    0.216E+00
DAV:   4    -0.143716614734E+04    0.35676E-02   -0.10496E-01   936   0.896E-01    0.107E+00
DAV:   5    -0.143716656390E+04   -0.41657E-03   -0.26617E-02   992   0.382E-01    0.310E-01
DAV:   6    -0.143716668223E+04   -0.11832E-03   -0.28229E-03   888   0.978E-02    0.149E-01
DAV:   7    -0.143716662100E+04    0.61228E-04   -0.80621E-04   640   0.565E-02
   1 F= -.14371666E+04 E0= -.14371666E+04  d E =-.838168E-26

  free  energy   TOTEN  =     -1437.16662100 eV
  energy  without entropy=    -1437.16662100  energy(sigma->0) =    -1437.16662100

 k-point     1 :       0.2300    0.2700    0.2920
  band No.  band energies     occupation
    404       0.9738      2.00000
    405       0.9924      2.00000
    406       1.1041      2.00000
    407       1.2038      2.00000
    408       1.2428      2.00000
    409       1.3095      2.00000
    410       2.6258      0.00000
    411       3.6572      0.00000
    412       3.7640      0.00000
    413       3.9594      0.00000
    414       3.9830      0.00000
    415       4.1444      0.00000
```

This single point took 3 min of wall time on 16 CPU cores. Its potentials at the atoms were these, and are compared with those of the old charge's relaxed cell. Its atoms are Cl 1 to 54, K 55 to 58, Ag 59 to 63, Sn 64 to 81, Au 82 to 87 and Tl 88 to 90.

```
       1 -96.2472       2 -96.7215       3 -96.7347       4 -96.5562       5 -96.8226
       6 -96.7054       7 -96.3083       8 -96.3803       9 -96.5007      10 -96.6425
      11 -96.6384      12 -96.6599      13 -96.3006      14 -96.4137      15 -96.4501
      16 -96.5375      17 -96.8511      18 -96.6240      19 -96.3150      20 -96.8754
      21 -96.3599      22 -96.4600      23 -96.5260      24 -96.5860      25 -96.4233
      26 -96.3807      27 -96.9209      28 -96.5666      29 -96.5776      30 -96.3374
      31 -96.5300      32 -96.6309      33 -96.6528      34 -96.3915      35 -96.5707
      36 -96.7855      37 -96.3422      38 -96.5986      39 -96.3952      40 -96.1719
      41 -96.4576      42 -96.5603      43 -96.6688      44 -96.6892      45 -96.7131
      46 -96.7270      47 -96.7709      48 -96.6668      49 -96.4005      50 -96.3894
      51 -96.5154      52 -96.8238      53 -96.4105      54 -96.6718      55 -14.2267
      56 -14.2087      57 -14.2281      58 -14.1413      59 -79.9998      60 -80.0336
      61 -80.2061      62 -80.0495      63 -80.2596      64-110.9541      65-110.6432
      66-110.4939      67-110.8789      68-110.4959      69-110.7939      70-110.5634
      71-110.3954      72-110.5927      73-110.4042      74-110.5660      75-110.7611
      76-110.7102      77-110.8285      78-110.6259      79-110.9293      80-110.2500
      81-110.4741      82 -76.8601      83 -76.6468      84 -76.4043      85 -76.7246
      86 -76.4932      87 -76.2151      88 -92.4519      89 -92.4414      90 -92.2560
```

Here p = 0.615, and C = 0.180 V with a scatter of 0.242 V, so the correction is 0.102 − 0.3738 × (−0.385)² + 0.3738 × (0.615)² − (0.615)(0.180) − (+1)(−0.042) = +0.119 eV. Charge 0 then relaxes by (−1437.1666 + (0.119)) − (−1437.7126 + (0.000)) = 0.67 eV.

At charge −1, with the atoms of charge 0, VASP ended with these iterations and levels, in eV.

```
       N       E                     dE             d eps       ncg     rms          rms(c)
...
DAV:  11    -0.143399185248E+04    0.85428E-02   -0.17803E-01  2032   0.119E+00    0.110E+00
DAV:  12    -0.143399921438E+04   -0.73619E-02   -0.11676E-01  2272   0.621E-01    0.997E-01
DAV:  13    -0.143399974600E+04   -0.53162E-03   -0.61283E-02  2176   0.535E-01    0.507E-01
DAV:  14    -0.143400110656E+04   -0.13606E-02   -0.11341E-02  1952   0.259E-01    0.200E-01
DAV:  15    -0.143400145555E+04   -0.34899E-03   -0.17914E-03  1688   0.884E-02    0.149E-01
DAV:  16    -0.143400150411E+04   -0.48563E-04   -0.60767E-04  1016   0.571E-02
   1 F= -.14340015E+04 E0= -.14339990E+04  d E =-.497491E-02  mag=     1.0000

  free  energy   TOTEN  =     -1434.00150411 eV
  energy  without entropy=    -1433.99652920  energy(sigma->0) =    -1433.99901666

 spin component 1
 k-point     1 :       0.2300    0.2700    0.2920
  band No.  band energies     occupation
    405       1.0355      1.00000
    406       1.0816      1.00000
    407       1.1354      1.00000
    408       1.2791      1.00000
    409       1.3559      1.00000
    410       3.7309      0.89969
    411       3.7671      0.10031
    412       3.8469      0.00000
    413       3.9098      0.00000
    414       4.0808      0.00000
    415       4.1255      0.00000
    416       4.4671      0.00000
 spin component 2
 k-point     1 :       0.2300    0.2700    0.2920
  band No.  band energies     occupation
    404       1.0150      1.00000
    405       1.0470      1.00000
    406       1.0917      1.00000
    407       1.1563      1.00000
    408       1.3006      1.00000
    409       1.3817      1.00000
    410       3.8105      0.00000
    411       3.8400      0.00000
    412       3.8986      0.00000
    413       3.9732      0.00000
    414       4.0981      0.00000
    415       4.1532      0.00000
```

This single point took 9 min of wall time on 16 CPU cores. Its potentials at the atoms were these, and are compared with those of the old charge's relaxed cell. Its atoms are Cl 1 to 54, K 55 to 58, Ag 59 to 63, Sn 64 to 81, Au 82 to 87 and Tl 88 to 90.

```
       1 -96.4003       2 -96.5040       3 -96.4822       4 -96.4675       5 -96.6488
       6 -96.7827       7 -96.2990       8 -96.5157       9 -96.6053      10 -96.5641
      11 -96.5723      12 -96.5780      13 -96.3084      14 -96.5233      15 -96.4531
      16 -96.3527      17 -96.7917      18 -96.5770      19 -96.4335      20 -96.7064
      21 -96.4575      22 -96.2792      23 -96.6343      24 -96.7369      25 -96.6959
      26 -96.4456      27 -96.9932      28 -96.3239      29 -96.6740      30 -96.4921
      31 -96.6838      32 -96.6249      33 -96.6747      34 -96.3847      35 -96.5092
      36 -96.7004      37 -96.3900      38 -96.5937      39 -96.5073      40 -96.3085
      41 -96.4849      42 -96.3980      43 -96.6830      44 -96.7423      45 -96.7995
      46 -96.4071      47 -96.7821      48 -96.4664      49 -96.4268      50 -96.5285
      51 -96.5487      52 -96.6966      53 -96.5636      54 -96.8443      55 -14.3133
      56 -14.2579      57 -14.2844      58 -14.3207      59 -80.1156      60 -80.0424
      61 -80.2774      62 -80.1122      63 -80.2862      64-110.3906      65-110.5566
      66-110.5431      67-110.6656      68-110.5264      69-110.3211      70-110.6198
      71-110.4791      72-110.5956      73-110.5572      74-110.4448      75-110.5207
      76-110.6291      77-110.4482      78-110.6866      79-110.4556      80-110.3903
      81-110.5789      82 -76.5386      83 -76.5378      84 -76.2174      85 -76.7785
      86 -76.4388      87 -76.2408      88 -92.4160      89 -92.5266      90 -92.3569
```

Here p = 0.000, and C = −0.157 V with a scatter of 0.099 V, so the correction is 0.000 − 0.3738 × (0.000)² + 0.3738 × (−1.000)² − (−1.000)(−0.157) − (−1)(0.000) = +0.217 eV. Charge −1 then relaxes by (−1433.9990 + (0.217)) − (−1434.4199 + (0.102)) = 0.54 eV. At these atoms the electron is spread widely enough to count as a band's, so the defect's own relaxation energy may be larger than this.

The level is the difference of the two formation energies, 3.82 − (1.48) = 2.34 eV above the valence band. Charge −1 is never the lowest, so it is metastable. A carrier spread out at the other charge's atoms, so the marked energies may be only bounds, with no band shape.

| The carrier comes from or goes to the | Zero-phonon line (eV) | Absorption (eV) | Emission (eV) | Width at 300 K (eV) |
|---|---|---|---|---|
| conduction band | 2.93 − 2.34 = 0.59 | 0.59 + 0.67 = 1.26 ± 0.25 | 0.59 − 0.54 = 0.06 ± 0.10 or less |  |
| valence band | 2.34 | 2.34 + 0.54 = 2.87 ± 0.10 or more | 2.34 − 0.67 = 1.67 ± 0.25 |  |

### The Ag-on-Tl antisite (−1/−2)

Among the native defects, the two relaxed states gave these values.

| State | E_defect − E_perfect (eV) | Far atoms' constant (V) | E_corr (eV) | E_f against the pure elements, at E_F = 0 (eV) |
|---|---|---|---|---|
| Ag-on-Tl antisite at −1 | 36.547 | −0.042 | 0.102 | 3.82 |
| Ag-on-Tl antisite at −2 | 39.736 | −0.145 | 0.286 | 6.14 |

At charge −1, with the atoms of charge −2, VASP ended with these iterations and levels, in eV.

```
       N       E                     dE             d eps       ncg     rms          rms(c)
...
DAV:  10    -0.143357999439E+04   -0.11552E+00   -0.53795E-01  1896   0.175E+00    0.136E+00
DAV:  11    -0.143358313170E+04   -0.31373E-02   -0.99466E-02  2240   0.644E-01    0.817E-01
DAV:  12    -0.143358924188E+04   -0.61102E-02   -0.22485E-02  1952   0.298E-01    0.316E-01
DAV:  13    -0.143359002696E+04   -0.78508E-03   -0.25903E-03  1776   0.129E-01    0.197E-01
DAV:  14    -0.143359049210E+04   -0.46514E-03   -0.25146E-03  1912   0.859E-02    0.639E-02
DAV:  15    -0.143359049388E+04   -0.17811E-05   -0.36161E-04  1008   0.446E-02
   1 F= -.14335905E+04 E0= -.14335905E+04  d E =-.312100E-11  mag=     1.0000

  free  energy   TOTEN  =     -1433.59049388 eV
  energy  without entropy=    -1433.59049388  energy(sigma->0) =    -1433.59049388

 spin component 1
 k-point     1 :       0.2300    0.2700    0.2920
  band No.  band energies     occupation
    405       1.0387      1.00000
    406       1.0614      1.00000
    407       1.1377      1.00000
    408       1.2759      1.00000
    409       1.3275      1.00000
    410       1.7832      1.00000
    411       3.7391      0.00000
    412       3.8232      0.00000
    413       3.9048      0.00000
    414       3.9560      0.00000
    415       4.1008      0.00000
    416       4.2185      0.00000
 spin component 2
 k-point     1 :       0.2300    0.2700    0.2920
  band No.  band energies     occupation
    404       1.0124      1.00000
    405       1.0461      1.00000
    406       1.0702      1.00000
    407       1.1435      1.00000
    408       1.2859      1.00000
    409       1.3431      1.00000
    410       2.2051      0.00000
    411       3.7422      0.00000
    412       3.8360      0.00000
    413       3.9338      0.00000
    414       4.0421      0.00000
    415       4.1083      0.00000
```

This single point took 4 min of wall time on 16 CPU cores. Its potentials at the atoms were these, and are compared with those of the old charge's relaxed cell. Its atoms are Cl 1 to 54, K 55 to 58, Ag 59 to 63, Sn 64 to 81, Au 82 to 87 and Tl 88 to 90.

```
       1 -96.3092       2 -96.6407       3 -96.5435       4 -96.6175       5 -96.6068
       6 -96.8534       7 -96.4778       8 -96.4960       9 -96.5742      10 -96.1937
      11 -96.3897      12 -96.2199      13 -96.3230      14 -96.6270      15 -96.4674
      16 -96.4715      17 -96.4853      18 -96.8707      19 -96.4276      20 -96.6524
      21 -96.3963      22 -96.3066      23 -96.4303      24 -96.3707      25 -96.5325
      26 -96.5193      27 -97.0073      28 -96.3609      29 -96.5814      30 -96.3418
      31 -96.4780      32 -96.6711      33 -96.7934      34 -96.3409      35 -96.4451
      36 -96.5725      37 -96.5156      38 -96.6407      39 -96.7133      40 -96.2889
      41 -96.6013      42 -96.4466      43 -96.6539      44 -96.8589      45 -96.7798
      46 -96.4278      47 -96.6672      48 -96.3835      49 -96.2833      50 -96.4857
      51 -96.4037      52 -96.6851      53 -96.5739      54 -96.8687      55 -14.2615
      56 -14.3584      57 -14.2058      58 -14.2296      59 -80.1211      60 -80.0617
      61 -80.1530      62 -79.9979      63 -80.1988      64-110.5579      65-110.8796
      66-110.5881      67-110.7687      68-110.4598      69-110.6220      70-110.5380
      71-110.2953      72-110.6909      73-110.5090      74-110.6531      75-110.6465
      76-110.8566      77-110.5978      78-110.6256      79-110.5402      80-110.2824
      81-110.5983      82 -76.7375      83 -76.6732      84 -75.7465      85 -76.6794
      86 -76.6330      87 -76.3506      88 -92.2150      89 -92.3618      90 -92.3519
```

Here p = 1.229, and C = 0.171 V with a scatter of 0.258 V, so the correction is 0.286 − 0.3738 × (−0.771)² + 0.3738 × (0.229)² − (0.229)(0.171) − (+1)(−0.145) = +0.189 eV. Charge −1 then relaxes by (−1433.5905 + (0.189)) − (−1434.4199 + (0.102)) = 0.92 eV.

At charge −2, with the atoms of charge −1, VASP ended with these iterations and levels, in eV.

```
       N       E                     dE             d eps       ncg     rms          rms(c)
...
DAV:   2    -0.143108738114E+04    0.18915E+00   -0.16131E+00   944   0.401E+00    0.504E+00
DAV:   3    -0.143112229592E+04   -0.34915E-01   -0.54161E-01  1072   0.120E+00    0.213E+00
DAV:   4    -0.143111867108E+04    0.36248E-02   -0.11202E-01   920   0.919E-01    0.109E+00
DAV:   5    -0.143111899965E+04   -0.32857E-03   -0.28108E-02   992   0.414E-01    0.305E-01
DAV:   6    -0.143111914868E+04   -0.14903E-03   -0.27105E-03   864   0.984E-02    0.137E-01
DAV:   7    -0.143111910180E+04    0.46880E-04   -0.79790E-04   648   0.570E-02
   1 F= -.14311191E+04 E0= -.14311191E+04  d E =-.607132E-19

  free  energy   TOTEN  =     -1431.11910180 eV
  energy  without entropy=    -1431.11910180  energy(sigma->0) =    -1431.11910180

 k-point     1 :       0.2300    0.2700    0.2920
  band No.  band energies     occupation
    405       1.0825      2.00000
    406       1.1388      2.00000
    407       1.2490      2.00000
    408       1.3442      2.00000
    409       1.6062      2.00000
    410       3.3777      2.00000
    411       3.6636      0.00000
    412       3.6975      0.00000
    413       3.8099      0.00000
    414       3.9495      0.00000
    415       4.0115      0.00000
    416       4.3716      0.00000
```

This single point took 2 min of wall time on 16 CPU cores. Its potentials at the atoms were these, and are compared with those of the old charge's relaxed cell. Its atoms are Cl 1 to 54, K 55 to 58, Ag 59 to 63, Sn 64 to 81, Au 82 to 87 and Tl 88 to 90.

```
       1 -96.3762       2 -96.1845       3 -96.2245       4 -96.1673       5 -96.6868
       6 -96.8404       7 -96.4681       8 -96.6379       9 -96.6542      10 -96.7651
      11 -96.6839      12 -96.7310      13 -96.4785      14 -96.6644      15 -96.5906
      16 -96.0550      17 -97.0215      18 -96.0323      19 -96.5522      20 -96.2003
      21 -96.5755      22 -95.8803      23 -96.6320      24 -96.7547      25 -96.5916
      26 -96.5537      27 -97.0840      28 -96.1894      29 -96.7436      30 -96.5390
      31 -96.7215      32 -96.8389      33 -96.7717      34 -96.5217      35 -96.6369
      36 -96.8494      37 -96.5119      38 -96.7735      39 -96.5276      40 -96.3404
      41 -95.9606      42 -95.6705      43 -96.8170      44 -96.3035      45 -96.9506
      46 -96.5252      47 -96.8375      48 -96.1737      49 -96.5590      50 -96.4307
      51 -96.5545      52 -96.6468      53 -96.6058      54 -96.8315      55 -14.5532
      56 -14.3700      57 -14.2720      58 -14.2479      59 -80.1811      60 -79.9820
      61 -80.3065      62 -80.0562      63 -80.2968      64-109.8899      65-110.7166
      66-110.6751      67-110.9293      68-110.7296      69-109.7272      70-110.7678
      71-110.4853      72-110.7495      73-110.6289      74-110.6898      75-110.7308
      76-110.8323      77-109.4706      78-110.8575      79-109.7462      80-110.3219
      81-110.6397      82 -75.5326      83 -76.7198      84 -76.3923      85 -76.9641
      86 -76.5466      87 -76.2854      88 -92.4089      89 -92.5132      90 -92.2503
```

Here p = 0.615, and C = −0.173 V with a scatter of 0.210 V, so the correction is 0.102 − 0.3738 × (−0.385)² + 0.3738 × (−1.385)² − (−1.385)(−0.173) − (−1)(−0.042) = +0.481 eV. Charge −2 then relaxes by (−1431.1191 + (0.481)) − (−1431.2302 + (0.286)) = 0.31 eV.

The level is the difference of the two formation energies, 6.14 − (3.82) = 2.32 eV above the valence band. Between the two relaxed structures the atoms move by ΔQ = √(Σ m Δr²) = 29.64 amu^½ Å, and the furthest by 0.99 Å. Charge −1 is never the lowest, so it is metastable. ΔQ counts only the supercell's atoms, so the frequency takes the relaxation energies E′ before any correction, 0.829 eV at charge −1 and 0.111 eV at −2. Taking that one coordinate as harmonic, ħω = ħ√(2E′)/ΔQ is then 2.8 and 1.0 meV. The Huang–Rhys factors, the corrected energies over those, are 326.5 and 297.9. An emission band's width is √(8 ln 2) S_g ħω_g √(coth(ħω_e/2kT)/S_e), where g is the state that it ends in and e the one that it starts from.

| The carrier comes from or goes to the | Zero-phonon line (eV) | Absorption (eV) | Emission (eV) | Width at 300 K (eV) |
|---|---|---|---|---|
| conduction band | 2.93 − 2.32 = 0.61 | 0.61 + 0.92 = 1.53 ± 0.37 | 0.61 − 0.31 = 0.31 ± 0.35 | 0.17 |
| valence band | 2.32 | 2.32 + 0.31 = 2.62 ± 0.35 | 2.32 − 0.92 = 1.40 ± 0.37 | 0.89 |

### The Ag-on-K antisite (0/−1)

Among the native defects, the two relaxed states gave these values.

| State | E_defect − E_perfect (eV) | Far atoms' constant (V) | E_corr (eV) | E_f against the pure elements, at E_F = 0 (eV) |
|---|---|---|---|---|
| Ag-on-K antisite at 0 | −11.653 | 0.000 | 0.000 | 3.68 |
| Ag-on-K antisite at −1 | −8.213 | −0.049 | 0.095 | 6.16 |

At charge 0, with the atoms of charge −1, VASP ended with these iterations and levels, in eV.

```
       N       E                     dE             d eps       ncg     rms          rms(c)
...
DAV:   2    -0.148167435149E+04    0.19087E+00   -0.16017E+00   960   0.402E+00    0.515E+00
DAV:   3    -0.148171202848E+04   -0.37677E-01   -0.57028E-01  1088   0.121E+00    0.218E+00
DAV:   4    -0.148170725131E+04    0.47772E-02   -0.11902E-01   944   0.937E-01    0.110E+00
DAV:   5    -0.148170763728E+04   -0.38598E-03   -0.28164E-02  1000   0.399E-01    0.315E-01
DAV:   6    -0.148170777848E+04   -0.14119E-03   -0.28024E-03   824   0.101E-01    0.137E-01
DAV:   7    -0.148170773380E+04    0.44675E-04   -0.78904E-04   640   0.599E-02
   1 F= -.14817077E+04 E0= -.14817077E+04  d E =-.189660E-24

  free  energy   TOTEN  =     -1481.70773380 eV
  energy  without entropy=    -1481.70773380  energy(sigma->0) =    -1481.70773380

 k-point     1 :       0.2300    0.2700    0.2920
  band No.  band energies     occupation
    407       1.1047      2.00000
    408       1.1412      2.00000
    409       1.1892      2.00000
    410       1.2384      2.00000
    411       1.3065      2.00000
    412       1.4289      2.00000
    413       2.3723      0.00000
    414       3.8229      0.00000
    415       3.8977      0.00000
    416       4.0080      0.00000
    417       4.0681      0.00000
    418       4.2397      0.00000
```

This single point took 3 min of wall time on 16 CPU cores. Its potentials at the atoms were these, and are compared with those of the old charge's relaxed cell. Its atoms are Cl 1 to 54, K 55 to 57, Ag 58 to 62, Sn 63 to 80, Au 81 to 86 and Tl 87 to 90.

```
       1 -96.1802       2 -96.6411       3 -96.4096       4 -96.5753       5 -96.6006
       6 -96.6611       7 -96.2534       8 -96.3271       9 -96.4635      10 -96.6723
      11 -96.6368      12 -96.8062      13 -96.3572      14 -96.5521      15 -96.4555
      16 -96.2980      17 -96.7458      18 -97.0146      19 -96.2567      20 -96.5180
      21 -96.2230      22 -96.3181      23 -96.3797      24 -96.2097      25 -96.3268
      26 -96.6383      27 -96.8816      28 -96.2867      29 -96.4869      30 -96.2559
      31 -96.3478      32 -96.4763      33 -96.6662      34 -96.7288      35 -96.6205
      36 -96.5595      37 -96.3580      38 -96.4838      39 -96.4754      40 -96.2506
      41 -96.4872      42 -96.3193      43 -96.2883      44 -96.6526      45 -96.5829
      46 -96.3754      47 -96.5253      48 -96.5080      49 -96.2471      50 -96.3787
      51 -96.3595      52 -96.6153      53 -96.4328      54 -96.7132      55 -14.1127
      56 -14.1184      57 -14.1047      58 -79.9911      59 -79.9263      60 -80.1227
      61 -79.9573      62 -79.8516      63-110.4766      64-111.1829      65-110.4260
      66-111.1540      67-110.4732      68-110.5527      69-110.4287      70-110.1817
      71-110.7851      72-110.3865      73-110.4953      74-110.6856      75-110.6336
      76-110.4568      77-110.4247      78-110.4806      79-110.1295      80-110.4935
      81 -76.7423      82 -76.9687      83 -76.3728      84 -76.5908      85 -76.4855
      86 -76.0905      87 -92.1565      88 -92.4546      89 -92.0780      90 -92.3241
```

Here p = 0.615, and C = 0.039 V with a scatter of 0.090 V, so the correction is 0.095 − 0.3738 × (−0.385)² + 0.3738 × (0.615)² − (0.615)(0.039) − (+1)(−0.049) = +0.206 eV. Charge 0 then relaxes by (−1481.7077 + (0.206)) − (−1482.6199 + (0.000)) = 1.12 eV.

At charge −1, with the atoms of charge 0, VASP ended with these iterations and levels, in eV.

```
       N       E                     dE             d eps       ncg     rms          rms(c)
...
DAV:  11    -0.147880153159E+04    0.22343E-02   -0.16049E-01  2248   0.967E-01    0.970E-01
DAV:  12    -0.147880756707E+04   -0.60355E-02   -0.38041E-02  2032   0.387E-01    0.529E-01
DAV:  13    -0.147881046764E+04   -0.29006E-02   -0.13046E-02  2152   0.249E-01    0.311E-01
DAV:  14    -0.147881078541E+04   -0.31777E-03   -0.48395E-03  1808   0.164E-01    0.163E-01
DAV:  15    -0.147881097152E+04   -0.18611E-03   -0.16432E-03  1512   0.956E-02    0.685E-02
DAV:  16    -0.147881103737E+04   -0.65852E-04   -0.34337E-04   968   0.453E-02
   1 F= -.14788110E+04 E0= -.14788084E+04  d E =-.532852E-02  mag=     1.0000

  free  energy   TOTEN  =     -1478.81103737 eV
  energy  without entropy=    -1478.80570885  energy(sigma->0) =    -1478.80837311

 spin component 1
 k-point     1 :       0.2300    0.2700    0.2920
  band No.  band energies     occupation
    408       1.1195      1.00000
    409       1.1385      1.00000
    410       1.1923      1.00000
    411       1.3567      1.00000
    412       1.4193      1.00000
    413       3.8223      0.88971
    414       3.8570      0.11029
    415       3.9936      0.00000
    416       4.0343      0.00000
    417       4.1864      0.00000
    418       4.2453      0.00000
    419       4.5661      0.00000
 spin component 2
 k-point     1 :       0.2300    0.2700    0.2920
  band No.  band energies     occupation
    407       1.0904      1.00000
    408       1.1339      1.00000
    409       1.1496      1.00000
    410       1.2028      1.00000
    411       1.3809      1.00000
    412       1.4394      1.00000
    413       3.8979      0.00000
    414       3.9270      0.00000
    415       4.0492      0.00000
    416       4.0899      0.00000
    417       4.2103      0.00000
    418       4.2706      0.00000
```

This single point took 7 min of wall time on 16 CPU cores. Its potentials at the atoms were these, and are compared with those of the old charge's relaxed cell. Its atoms are Cl 1 to 54, K 55 to 57, Ag 58 to 62, Sn 63 to 80, Au 81 to 86 and Tl 87 to 90.

```
       1 -96.2563       2 -96.5793       3 -96.4173       4 -96.5357       5 -96.5251
       6 -96.6599       7 -96.2926       8 -96.3916       9 -96.4900      10 -96.4451
      11 -96.4629      12 -96.4511      13 -96.2784      14 -96.4390      15 -96.3370
      16 -96.4063      17 -96.6105      18 -96.8259      19 -96.2712      20 -96.5968
      21 -96.2916      22 -96.3797      23 -96.5517      24 -96.4959      25 -96.4954
      26 -96.5426      27 -96.8399      28 -96.3228      29 -96.5091      30 -96.3443
      31 -96.4699      32 -96.5314      33 -96.7125      34 -96.4706      35 -96.5994
      36 -96.5147      37 -96.3159      38 -96.4958      39 -96.4502      40 -96.2532
      41 -96.5195      42 -96.3865      43 -96.3561      44 -96.6892      45 -96.5773
      46 -96.2630      47 -96.5565      48 -96.5866      49 -96.2111      50 -96.4806
      51 -96.4074      52 -96.5691      53 -96.5460      54 -96.8395      55 -14.2411
      56 -14.1676      57 -14.2053      58 -80.0450      59 -79.9937      60 -80.0611
      61 -80.0790      62 -79.9741      63-110.4385      64-110.4583      65-110.4005
      66-110.5348      67-110.3867      68-110.4492      69-110.3848      70-110.3343
      71-110.5470      72-110.3681      73-110.4600      74-110.4305      75-110.5327
      76-110.4531      77-110.3769      78-110.4980      79-110.2643      80-110.5490
      81 -76.6957      82 -76.4700      83 -76.0357      84 -76.5281      85 -76.4750
      86 -76.0453      87 -92.1772      88 -92.5248      89 -92.2236      90 -92.5253
```

Here p = 0.000, and C = −0.158 V with a scatter of 0.071 V, so the correction is 0.000 − 0.3738 × (0.000)² + 0.3738 × (−1.000)² − (−1.000)(−0.158) − (−1)(0.000) = +0.216 eV. Charge −1 then relaxes by (−1478.8084 + (0.216)) − (−1479.1798 + (0.095)) = 0.49 eV. At these atoms the electron is spread widely enough to count as a band's, so the defect's own relaxation energy may be larger than this.

The level is the difference of the two formation energies, 6.16 − (3.68) = 2.48 eV above the valence band. At charge −1 the electron is on a host Sn 4.2 Å away. Charge −1 is never the lowest, so it is metastable. A carrier spread out at the other charge's atoms, so the marked energies may be only bounds, with no band shape.

| The carrier comes from or goes to the | Zero-phonon line (eV) | Absorption (eV) | Emission (eV) | Width at 300 K (eV) |
|---|---|---|---|---|
| conduction band | 2.93 − 2.48 = 0.45 | 0.45 + 1.12 = 1.57 ± 0.10 | 0.45 − 0.49 = −0.04 ± 0.08 or less (so no light) |  |
| valence band | 2.48 | 2.48 + 0.49 = 2.97 ± 0.08 or more | 2.48 − 1.12 = 1.36 ± 0.10 |  |

### The Ag-on-K antisite (−1/−2)

Among the native defects, the two relaxed states gave these values.

| State | E_defect − E_perfect (eV) | Far atoms' constant (V) | E_corr (eV) | E_f against the pure elements, at E_F = 0 (eV) |
|---|---|---|---|---|
| Ag-on-K antisite at −1 | −8.213 | −0.049 | 0.095 | 6.16 |
| Ag-on-K antisite at −2 | −5.269 | −0.161 | 0.254 | 8.21 |

At charge −1, with the atoms of charge −2, VASP ended with these iterations and levels, in eV.

```
       N       E                     dE             d eps       ncg     rms          rms(c)
...
DAV:  10    -0.147855433771E+04   -0.11414E+00   -0.55807E-01  1864   0.179E+00    0.137E+00
DAV:  11    -0.147855701223E+04   -0.26745E-02   -0.97050E-02  2208   0.646E-01    0.830E-01
DAV:  12    -0.147856267307E+04   -0.56608E-02   -0.22218E-02  2048   0.300E-01    0.324E-01
DAV:  13    -0.147856354979E+04   -0.87672E-03   -0.27545E-03  1792   0.131E-01    0.198E-01
DAV:  14    -0.147856389778E+04   -0.34799E-03   -0.23077E-03  1840   0.872E-02    0.647E-02
DAV:  15    -0.147856392677E+04   -0.28991E-04   -0.41633E-04  1056   0.462E-02
   1 F= -.14785639E+04 E0= -.14785639E+04  d E =-.353490E-29  mag=     1.0000

  free  energy   TOTEN  =     -1478.56392677 eV
  energy  without entropy=    -1478.56392677  energy(sigma->0) =    -1478.56392677

 spin component 1
 k-point     1 :       0.2300    0.2700    0.2920
  band No.  band energies     occupation
    408       1.1250      1.00000
    409       1.1770      1.00000
    410       1.2576      1.00000
    411       1.3279      1.00000
    412       1.4159      1.00000
    413       1.7998      1.00000
    414       3.8108      0.00000
    415       3.8766      0.00000
    416       4.0214      0.00000
    417       4.0835      0.00000
    418       4.2961      0.00000
    419       4.4294      0.00000
 spin component 2
 k-point     1 :       0.2300    0.2700    0.2920
  band No.  band energies     occupation
    407       1.0933      1.00000
    408       1.1335      1.00000
    409       1.1833      1.00000
    410       1.2634      1.00000
    411       1.3417      1.00000
    412       1.4369      1.00000
    413       2.1860      0.00000
    414       3.8146      0.00000
    415       3.8841      0.00000
    416       4.0266      0.00000
    417       4.1147      0.00000
    418       4.3021      0.00000
```

This single point took 9 min of wall time on 16 CPU cores. Its potentials at the atoms were these, and are compared with those of the old charge's relaxed cell. Its atoms are Cl 1 to 54, K 55 to 57, Ag 58 to 62, Sn 63 to 80, Au 81 to 86 and Tl 87 to 90.

```
       1 -96.2828       2 -96.5177       3 -96.3006       4 -96.5508       5 -96.5097
       6 -96.6323       7 -96.2076       8 -96.3219       9 -96.3973      10 -96.5190
      11 -96.5655      12 -96.6292      13 -96.0856      14 -96.4452      15 -96.3259
      16 -96.3431      17 -96.6451      18 -96.9223      19 -96.2897      20 -96.4673
      21 -96.3150      22 -96.1989      23 -96.4142      24 -96.3182      25 -96.5006
      26 -96.5639      27 -96.7609      28 -96.2884      29 -96.6995      30 -96.3646
      31 -96.6699      32 -96.5512      33 -96.5854      34 -96.1891      35 -96.5224
      36 -96.5135      37 -95.9778      38 -96.3068      39 -96.1194      40 -96.2870
      41 -96.7084      42 -96.4433      43 -96.3899      44 -96.6061      45 -96.8072
      46 -96.3670      47 -96.6282      48 -96.3588      49 -96.3334      50 -96.4049
      51 -96.4498      52 -96.4628      53 -96.5531      54 -96.8028      55 -14.2342
      56 -14.0348      57 -14.3183      58 -79.9560      59 -80.0133      60 -80.1019
      61 -79.9531      62 -79.9888      63-110.4404      64-110.4922      65-110.5613
      66-110.7556      67-110.4664      68-110.5184      69-110.5510      70-110.1652
      71-110.4615      72-110.4678      73-110.6090      74-110.5017      75-110.4506
      76-110.4447      77-110.6011      78-110.4054      79-110.2595      80-110.6603
      81 -76.6318      82 -76.5781      83 -76.1251      84 -76.6688      85 -76.6344
      86 -75.9149      87 -92.3060      88 -92.4839      89 -92.2277      90 -92.4488
```

Here p = 1.229, and C = 0.167 V with a scatter of 0.209 V, so the correction is 0.254 − 0.3738 × (−0.771)² + 0.3738 × (0.229)² − (0.229)(0.167) − (+1)(−0.161) = +0.174 eV. Charge −1 then relaxes by (−1478.5639 + (0.174)) − (−1479.1798 + (0.095)) = 0.70 eV.

At charge −2, with the atoms of charge −1, VASP ended with these iterations and levels, in eV.

```
       N       E                     dE             d eps       ncg     rms          rms(c)
...
DAV:   2    -0.147575932137E+04    0.18219E+00   -0.16488E+00   960   0.394E+00    0.508E+00
DAV:   3    -0.147579277771E+04   -0.33456E-01   -0.52298E-01  1128   0.117E+00    0.216E+00
DAV:   4    -0.147578866480E+04    0.41129E-02   -0.10323E-01   944   0.873E-01    0.106E+00
DAV:   5    -0.147578913812E+04   -0.47332E-03   -0.26544E-02  1016   0.388E-01    0.308E-01
DAV:   6    -0.147578922521E+04   -0.87086E-04   -0.26357E-03   840   0.956E-02    0.147E-01
DAV:   7    -0.147578916202E+04    0.63184E-04   -0.79541E-04   648   0.568E-02
   1 F= -.14757892E+04 E0= -.14757892E+04  d E =-.131785E-09

  free  energy   TOTEN  =     -1475.78916202 eV
  energy  without entropy=    -1475.78916202  energy(sigma->0) =    -1475.78916202

 k-point     1 :       0.2300    0.2700    0.2920
  band No.  band energies     occupation
    408       1.1954      2.00000
    409       1.2524      2.00000
    410       1.3819      2.00000
    411       1.4799      2.00000
    412       1.6717      2.00000
    413       3.5051      2.00000
    414       3.6793      0.00000
    415       3.8792      0.00000
    416       3.9254      0.00000
    417       4.0495      0.00000
    418       4.3533      0.00000
    419       4.4951      0.00000
```

This single point took 5 min of wall time on 16 CPU cores. Its potentials at the atoms were these, and are compared with those of the old charge's relaxed cell. Its atoms are Cl 1 to 54, K 55 to 57, Ag 58 to 62, Sn 63 to 80, Au 81 to 86 and Tl 87 to 90.

```
       1 -96.4618       2 -96.6300       3 -96.4632       4 -96.5418       5 -95.8197
       6 -95.4729       7 -96.4583       8 -96.4811       9 -96.6371      10 -95.9230
      11 -96.0606      12 -95.8378      13 -96.1156      14 -96.3538      15 -96.3467
      16 -96.3619      17 -96.3117      18 -96.6955      19 -96.4425      20 -96.7429
      21 -96.4270      22 -96.5082      23 -96.6303      24 -96.3512      25 -96.5980
      26 -96.4609      27 -96.7509      28 -96.4282      29 -96.7954      30 -96.5475
      31 -96.6449      32 -96.7480      33 -96.8551      34 -95.4391      35 -96.3583
      36 -96.4550      37 -96.4921      38 -96.6360      39 -96.6546      40 -96.3296
      41 -96.6527      42 -96.5840      43 -96.4858      44 -96.9048      45 -96.8018
      46 -96.1860      47 -96.7880      48 -96.6233      49 -96.4531      50 -96.6083
      51 -96.5096      52 -96.7392      53 -96.6043      54 -96.8131      55 -14.2974
      56 -14.2109      57 -14.2151      58 -80.1344      59 -80.1253      60 -79.8027
      61 -79.7460      62 -80.1406      63-110.5571      64-108.9181      65-110.6551
      66-109.6717      67-110.4197      68-110.4978      69-110.6526      70-110.3588
      71-110.3143      72-110.6633      73-110.7491      74-110.2547      75-110.8523
      76-110.6497      77-110.6645      78-110.6491      79-110.3982      80-110.6796
      81 -76.8274      82 -75.6840      83 -75.3216      84 -76.7863      85 -76.7378
      86 -76.3511      87 -92.2451      88 -92.4990      89 -92.3803      90 -92.2286
```

Here p = 0.615, and C = −0.061 V with a scatter of 0.108 V, so the correction is 0.095 − 0.3738 × (−0.385)² + 0.3738 × (−1.385)² − (−1.385)(−0.061) − (−1)(−0.049) = +0.623 eV. Charge −2 then relaxes by (−1475.7892 + (0.623)) − (−1476.2353 + (0.254)) = 0.81 eV.

The level is the difference of the two formation energies, 8.21 − (6.16) = 2.05 eV above the valence band. At charge −1 the electron is on a host Sn 4.2 Å away. Charge −1 is never the lowest, so it is metastable. No band shape: the two structures differ by up to 1.6 Å, by a rebuilding or a change of site, so absorption and emission needn't belong to one cycle.

| The carrier comes from or goes to the | Zero-phonon line (eV) | Absorption (eV) | Emission (eV) | Width at 300 K (eV) |
|---|---|---|---|---|
| conduction band | 2.93 − 2.05 = 0.89 | 0.89 + 0.70 = 1.58 ± 0.25 | 0.89 − 0.81 = 0.07 ± 0.17 |  |
| valence band | 2.05 | 2.05 + 0.81 = 2.86 ± 0.17 | 2.05 − 0.70 = 1.35 ± 0.25 |  |

### The Au vacancy (0/−1)

Among the native defects, the two relaxed states gave these values.

| State | E_defect − E_perfect (eV) | Far atoms' constant (V) | E_corr (eV) | E_f against the pure elements, at E_F = 0 (eV) |
|---|---|---|---|---|
| Au vacancy at 0 | 50.867 | 0.000 | 0.000 | 0.48 |
| Au vacancy at −1 | 52.325 | 0.081 | 0.225 | 1.11 |

At charge 0, with the atoms of charge −1, VASP ended with these iterations and levels, in eV.

```
       N       E                     dE             d eps       ncg     rms          rms(c)
...
DAV:  10    -0.141987003060E+04   -0.10823E+00   -0.61619E-01  1816   0.198E+00    0.143E+00
DAV:  11    -0.141987033039E+04   -0.29979E-03   -0.12127E-01  2160   0.763E-01    0.908E-01
DAV:  12    -0.141987546066E+04   -0.51303E-02   -0.28269E-02  1928   0.332E-01    0.460E-01
DAV:  13    -0.141987768961E+04   -0.22290E-02   -0.58070E-03  1728   0.177E-01    0.225E-01
DAV:  14    -0.141987818090E+04   -0.49129E-03   -0.16452E-03  1624   0.904E-02    0.110E-01
DAV:  15    -0.141987833045E+04   -0.14955E-03   -0.60202E-04  1176   0.542E-02
   1 F= -.14198783E+04 E0= -.14198781E+04  d E =-.437607E-03  mag=     1.0000

  free  energy   TOTEN  =     -1419.87833045 eV
  energy  without entropy=    -1419.87789284  energy(sigma->0) =    -1419.87811164

 spin component 1
 k-point     1 :       0.2300    0.2700    0.2920
  band No.  band energies     occupation
    400       0.8719      1.00000
    401       0.9590      1.00000
    402       0.9877      1.00000
    403       1.0253      1.00000
    404       1.0732      1.00000
    405       1.1250      1.00000
    406       3.6268      0.00000
    407       3.6834      0.00000
    408       3.8272      0.00000
    409       3.9709      0.00000
    410       4.0035      0.00000
    411       4.4101      0.00000
 spin component 2
 k-point     1 :       0.2300    0.2700    0.2920
  band No.  band energies     occupation
    399       0.8828      1.00000
    400       0.9106      1.00000
    401       0.9970      1.00000
    402       1.0480      1.00000
    403       1.0913      1.00000
    404       1.1376      0.99461
    405       1.2097      0.00539
    406       3.6407      0.00000
    407       3.7001      0.00000
    408       3.8429      0.00000
    409       3.9915      0.00000
    410       4.0175      0.00000
```

This single point took 7 min of wall time on 16 CPU cores. Its potentials at the atoms were these, and are compared with those of the old charge's relaxed cell. Its atoms are Cl 1 to 54, K 55 to 58, Ag 59 to 62, Sn 63 to 80, Au 81 to 85 and Tl 86 to 89.

```
       1 -96.3889       2 -96.6605       3 -96.4050       4 -96.6539       5 -96.8555
       6 -96.9864       7 -96.5309       8 -96.1325       9 -96.3655      10 -96.6866
      11 -96.6841      12 -96.7551      13 -96.3651      14 -96.6983      15 -96.5405
      16 -96.5656      17 -96.9501      18 -96.8672      19 -96.0016      20 -96.6517
      21 -96.3848      22 -96.3246      23 -96.5493      24 -96.5713      25 -96.6829
      26 -96.6948      27 -96.9534      28 -96.4053      29 -96.7510      30 -96.4140
      31 -96.8000      32 -96.7587      33 -96.8916      34 -96.5573      35 -96.5900
      36 -96.7027      37 -96.5592      38 -96.8702      39 -96.6172      40 -96.3891
      41 -96.6171      42 -96.4090      43 -96.5938      44 -96.5305      45 -96.9716
      46 -96.5391      47 -96.6617      48 -96.4142      49 -96.3505      50 -96.5168
      51 -96.2467      52 -96.6192      53 -96.6844      54 -96.9903      55 -14.2723
      56 -14.2716      57 -14.3101      58 -14.1956      59 -80.2467      60 -80.0571
      61 -80.3242      62 -80.0908      63-110.5898      64-110.8330      65-110.2534
      66-110.9613      67-110.7397      68-110.7962      69-110.6149      70-110.3563
      71-110.7241      72-110.6011      73-110.7397      74-110.7468      75-110.7728
      76-110.6345      77-110.8547      78-110.5688      79-110.3325      80-110.7627
      81 -76.9279      82 -76.8393      83 -76.4886      84 -76.9354      85 -76.5900
      86 -92.3786      87 -92.5800      88 -92.3382      89 -92.6132
```

Here p = 0.615, and C = 0.121 V with a scatter of 0.063 V, so the correction is 0.225 − 0.3738 × (−0.385)² + 0.3738 × (0.615)² − (0.615)(0.121) − (+1)(0.081) = +0.156 eV. Charge 0 then relaxes by (−1419.8781 + (0.156)) − (−1420.0993 + (0.000)) = 0.38 eV. At these atoms the hole is spread widely enough to count as a band's, so the defect's own relaxation energy may be larger than this.

At charge −1, with the atoms of charge 0, VASP ended with these iterations and levels, in eV.

```
       N       E                     dE             d eps       ncg     rms          rms(c)
...
DAV:   2    -0.141813047910E+04    0.16370E+00   -0.14794E+00   960   0.377E+00    0.506E+00
DAV:   3    -0.141816067506E+04   -0.30196E-01   -0.49960E-01  1056   0.117E+00    0.211E+00
DAV:   4    -0.141815732675E+04    0.33483E-02   -0.10487E-01   936   0.856E-01    0.103E+00
DAV:   5    -0.141815751092E+04   -0.18417E-03   -0.23317E-02   968   0.368E-01    0.326E-01
DAV:   6    -0.141815756670E+04   -0.55782E-04   -0.28159E-03   824   0.967E-02    0.147E-01
DAV:   7    -0.141815750480E+04    0.61899E-04   -0.92566E-04   664   0.667E-02
   1 F= -.14181575E+04 E0= -.14181575E+04  d E =-.348344E-19

  free  energy   TOTEN  =     -1418.15750480 eV
  energy  without entropy=    -1418.15750480  energy(sigma->0) =    -1418.15750480

 k-point     1 :       0.2300    0.2700    0.2920
  band No.  band energies     occupation
    400       0.9123      2.00000
    401       0.9870      2.00000
    402       1.0414      2.00000
    403       1.1259      2.00000
    404       1.2231      2.00000
    405       2.1925      2.00000
    406       3.5826      0.00000
    407       3.6944      0.00000
    408       3.7726      0.00000
    409       3.9157      0.00000
    410       4.3275      0.00000
    411       4.4282      0.00000
```

This single point took 1 min of wall time on 16 CPU cores. Its potentials at the atoms were these, and are compared with those of the old charge's relaxed cell. Its atoms are Cl 1 to 54, K 55 to 58, Ag 59 to 62, Sn 63 to 80, Au 81 to 85 and Tl 86 to 89.

```
       1 -96.4718       2 -96.7823       3 -96.5247       4 -96.7527       5 -96.8508
       6 -96.8696       7 -96.2436       8 -95.8803       9 -96.3346      10 -96.7671
      11 -96.7223      12 -96.8049      13 -96.5160      14 -96.6773      15 -96.6181
      16 -96.6495      17 -96.9358      18 -96.9163      19 -95.8044      20 -96.8048
      21 -96.5168      22 -96.4557      23 -96.6498      24 -96.5726      25 -96.7416
      26 -96.8087      27 -97.1429      28 -96.5601      29 -96.6868      30 -96.4410
      31 -96.6426      32 -96.6666      33 -96.8863      34 -96.5426      35 -96.6624
      36 -96.7571      37 -96.5147      38 -96.5517      39 -96.5536      40 -95.9130
      41 -96.4312      42 -96.3383      43 -96.6346      44 -96.4312      45 -96.6845
      46 -96.6017      47 -96.7584      48 -96.5397      49 -96.3924      50 -96.6871
      51 -96.4191      52 -96.7016      53 -96.2394      54 -96.5104      55 -14.2901
      56 -14.3753      57 -14.4000      58 -14.1429      59 -80.2812      60 -80.1965
      61 -80.0576      62 -80.1551      63-110.6914      64-110.8207      65-109.8585
      66-111.0209      67-110.6752      68-110.7744      69-110.6518      70-110.5045
      71-110.8462      72-110.6041      73-110.3593      74-110.7793      75-110.3083
      76-110.5463      77-110.7024      78-110.6611      79-110.4465      80-109.9310
      81 -76.8629      82 -76.8772      83 -76.4744      84 -76.7995      85 -75.8162
      86 -92.5879      87 -92.5618      88 -92.4729      89 -92.6945
```

Here p = 0.000, and C = −0.021 V with a scatter of 0.040 V, so the correction is 0.000 − 0.3738 × (0.000)² + 0.3738 × (−1.000)² − (−1.000)(−0.021) − (−1)(0.000) = +0.352 eV. Charge −1 then relaxes by (−1418.1575 + (0.352)) − (−1418.6417 + (0.225)) = 0.61 eV.

The level is the difference of the two formation energies, 1.11 − (0.48) = 0.63 eV above the valence band. Charge 0 is never the lowest, so it is metastable. A carrier spread out at the other charge's atoms, so the marked energies may be only bounds, with no band shape.

| The carrier comes from or goes to the | Zero-phonon line (eV) | Absorption (eV) | Emission (eV) | Width at 300 K (eV) |
|---|---|---|---|---|
| conduction band | 2.93 − 0.63 = 2.31 | 2.31 + 0.38 = 2.68 ± 0.08 or more | 2.31 − 0.61 = 1.69 ± 0.05 |  |
| valence band | 0.63 | 0.63 + 0.61 = 1.24 ± 0.05 | 0.63 − 0.38 = 0.25 ± 0.08 or less |  |

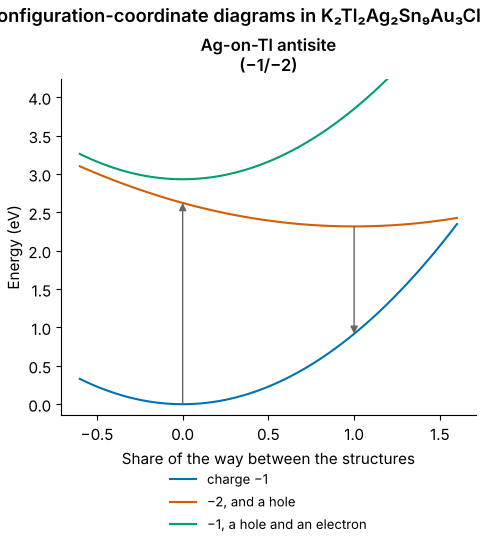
For one transition that has a band shape, each charge state's energy along the straight line between the two relaxed structures, drawn as a parabola through its two calculated points. The arrow up is absorption of an electron from the valence band into the defect, and any arrow down is emission as a hole is caught. The green curve is the blue one raised by the gap.

### Limits

Only two points fix each parabola, so a large change of structure is described roughly. No transition's strength was calculated, nor the rate at which it would pass without light, so these are where bands would lie and not how bright they would be. An absorption above the gap would be hidden by the crystal's own. The error bars leave out the cell's size and the functional.
